# Simulated properties of Ba5VSe4N2, polymorph S3

The nominal charges in Ba5VSe4N2 are Ba +2, V +4, Se -2 and N -3. A structure search gave the polymorphs and their orderings their names. “The learned potential” is the interatomic potential of that search. Our DFT code, like VASP, is a plane-wave DFT code. These logs supplement a report on the compound, whose other calculations supply the inputs that aren't derived here.

S3, an ordered state, as relaxed in r²SCAN+rVV10 with no U, in fractional coordinates:
C2/m; a 33.723, b 6.421, c 6.660, α 90.0, β 98.1, γ 90.0
Ba 2d 0.000 0.500 0.500
Ba 2a 0.000 0.000 0.000
Ba 4i 0.395 0.500 0.420
Ba 4i 0.402 0.000 0.936
Ba 4i 0.311 0.000 0.387
Ba 4i 0.298 0.500 0.893
V 4i 0.236 0.000 0.623
Se 2c 0.000 0.000 0.500
Se 4i 0.405 0.000 0.438
Se 4i 0.298 0.000 0.907
Se 4i 0.102 0.000 0.079
Se 2b 0.000 0.500 0.000
N 4f 0.250 0.750 0.500
N 4i 0.189 0.000 0.690
Ba has 5 or 6 Se/N at 2.75–3.68 Å (uncounted ones from 3.25); V has 4 Se/N at 1.73–2.60 Å.
By those neighbours, the Ba polyhedra share corners and edges with one another and form a three-dimensional network; the V polyhedra share corners with one another and form chains. All the bonds between cations and anions together form a three-dimensional network.

A calculation below may use another cell or other axes, or relax the structure again.

## Magnetism of Ba5VSe4N2, polymorph S3

These runs look for the magnetic ground state. They fix a Hubbard U, try several fillings of the open shells, and go on to compare spin orders where there are any to compare.

Starting structure, polymorph S3, as r²SCAN+rVV10 relaxed it
atoms  volume (Å³ an atom)
24     29.742

Our DFT code, linear response in r²SCAN+U, polymorph S3, in a first state, with U in = V 4.0 eV, cell repeated 2×1×1
Crystal: 48 atoms, lattice volume = 1427.598 Å³
V (atom 4 and its equivalents): n₀ = 3.6195, χ₀ = -0.5826 eV⁻¹, χ = -0.1468 eV⁻¹, U = 5.072 eV

Our DFT code, linear response in r²SCAN+U, polymorph S3, in the lowest state of the search below, with U in = V 5.07 eV, cell repeated 2×1×1
Crystal: 48 atoms, lattice volume = 1427.598 Å³
V (atom 4 and its equivalents): n₀ = 3.5937, χ₀ = -0.5238 eV⁻¹, χ = -0.1441 eV⁻¹, U = 5.016 eV

U by element, polymorph S3. The U used comes from the state before the last search, as the mean over that element's sites, and the last column is how far it moves when recalculated in that search's lowest state
element  U used (eV)  from             change (eV)
V        5.07         linear response  -0.05

Occupation-matrix control in r²SCAN+U, polymorph S3, V with 2 electrons: 12 of 12 starts converged (the shell has 10 high-spin fillings), and the lowest 10 are listed
start               above lowest (eV an ion)  gap (eV)  moments (μB)
↑ z2 x2-y2, ↓ none  0.0000                    1.34      N |m| 0.21 to 0.37 V +1.06,+1.06
↑ z2 xz, ↓ none     0.0000                    1.34      N |m| 0.21 to 0.37 V +1.06,+1.06
↑ z2 yz, ↓ none     0.0000                    1.34      N |m| 0.21 to 0.37 V +1.06,+1.06
↑ xz x2-y2, ↓ none  0.0000                    1.34      N |m| 0.21 to 0.37 V +1.06,+1.06
↑ yz x2-y2, ↓ none  0.0000                    1.34      N |m| 0.21 to 0.37 V +1.06,+1.06
↑ x2-y2 xy, ↓ none  0.0000                    1.34      N |m| 0.20 to 0.37 V +1.06,+1.06
↑ xz yz, ↓ none     0.0000                    1.34      N |m| 0.20 to 0.37 V +1.06,+1.06
↑ z2, ↓ z2          0.0000                    1.34      N |m| 0.21 to 0.37 V -1.06,-1.06
↑ x2-y2, ↓ x2-y2    0.0000                    1.34      N |m| 0.21 to 0.37 V -1.06,-1.06
↑ z2 xy, ↓ none     0.2374                    0.03      N |m| 0.13 to 0.17 V +0.83,+0.83

Our DFT code, U-ramping in r²SCAN+U, polymorph S3 (some columns)
ramp step   1: up U = 0.0000 eV  F+E_penalty+E_count = -110888.05801107 eV  (n_scf = 22, accepted)
ramp step   2: up U = 0.2500 eV  F+E_penalty+E_count = -110887.53662248 eV  (n_scf = 11, accepted)
ramp step   3: up U = 0.5000 eV  F+E_penalty+E_count = -110887.01859450 eV  (n_scf = 11, accepted)
ramp step   4: up U = 1.0000 eV  F+E_penalty+E_count = -110885.99316776 eV  (n_scf = 13, accepted)
ramp step   5: up U = 1.5000 eV  F+E_penalty+E_count = -110884.98280916 eV  (n_scf = 13, accepted)
ramp step   6: up U = 2.2500 eV  F+E_penalty+E_count = -110883.49780204 eV  (n_scf = 15, accepted)
ramp step   7: up U = 3.0000 eV  F+E_penalty+E_count = -110882.05242069 eV  (n_scf = 15, accepted)
ramp step   8: up U = 3.7500 eV  F+E_penalty+E_count = -110880.64983740 eV  (n_scf = 17, accepted)
ramp step   9: up U = 4.5000 eV  F+E_penalty+E_count = -110879.29294602 eV  (n_scf = 18, accepted)
ramp step  10: up U = 5.0700 eV  F+E_penalty+E_count = -110878.29378993 eV  (n_scf = 18, accepted)

The routes to the ground state at that U, polymorph S3. Each is named for its start, which the run is free to leave. The fillings tried have the nominal charge's count of electrons, or one within an electron of it. Where none of them beat the state that the search began with, an element's lowest filling is that state's
route                          E (eV)         gap (eV)  moments (μB)
lowest of all                  -110878.29379  1.342     N -0.37,-0.21,-0.21,-0.37 V +1.06,+1.06
each element's lowest filling  -110878.29379  1.343     N -0.37,-0.21,-0.21,-0.37 V +1.06,+1.06
Our code's search              -110878.29379  1.342     N +0.37,+0.21,+0.21,+0.37 V -1.06,-1.06
U-ramping                      -110878.29379  1.342     N -0.37,-0.21,-0.21,-0.37 V +1.06,+1.06

Unlike fillings after relaxation of the cell and atoms in r²SCAN+U+D4, polymorph S3. The spin orders are calculated on filling 1
state      atoms  volume (Å³ an atom)  space group  E (eV)         gap (eV)  moments (μB)
filling 1  24     30.498               C2           -110880.87869  1.305     N -0.44,-0.23,-0.23,-0.44 V +1.19,+1.19
filling 2  24     30.315               C2/m         -110880.32068  0.329     N -0.14,-0.19,-0.19,-0.14 V +0.87,+0.87

The same in HSE06+D4, polymorph S3
state      E (eV)         gap (eV)  moments (μB)
filling 1  -110712.22815  1.452     N -0.21,-0.12,-0.12,-0.21 V +0.84,+0.83
filling 2  -110712.26515  1.237     N -0.23,-0.12,-0.12,-0.23 V +0.79,+0.79

The primitive cell to which the supercells and wavevectors below refer, and its spins, polymorph S3
a =  -0.0016   6.4888  -0.0004  (Å; length 6.489)
b =  -0.9558  -0.0001   6.6641  (Å; length 6.732)
c =  16.9253  -3.2487   0.0143  (Å; length 17.234)
element  fractional position   moment (μB)
V        0.2473 0.6195 0.4699  +1.19
V        0.7774 0.3798 0.5302  +1.19

Collinear spin orders in r²SCAN+U, polymorph S3: the lowest 14 of 29, each against parallel spins in its own supercell (rows of the matrix on the primitive cell)
supercell    spins                     above parallel (meV a primitive cell)  gap (eV)
100/012/004  uuuuuudd                  3.585                                  1.23
100/011/004  uuuudddd                  3.618                                  1.41
100/011/002  uudd                      7.174                                  1.60
101/011/004  uuuudddd (sizes changed)  165.561                                1.30
101/011/004  uuuddddu (sizes changed)  166.564                                1.42
101/012/004  uuuddduu (sizes changed)  167.807                                1.42
101/012/004  uudduudd (sizes changed)  168.471                                1.53
100/011/003  uududd                    168.557                                1.44
100/011/003  uuuddd                    170.339                                1.45
101/011/003  uuuudd (sizes changed)    216.251                                1.19
101/010/003  uuuddd (sizes changed)    217.285                                1.27
101/011/003  uuuddu (sizes changed)    217.589                                1.23
100/011/004  uududdud                  249.100                                1.40
100/011/004  uuuddddu                  251.777                                1.45
sizes changed or none kept: the order's moments changed size by over a third, or vanished. It is ranked, but left out of any Heisenberg fit

The order that is called the lowest from here on, polymorph S3
uu in 100/010/001

Heisenberg fit, E = −Σ J s·s′ over pairs of unit spins within 13.5 Å, polymorph S3: 22 orders, rms energy 347.583 meV, rms miss of an order that is left out 1.650 meV
pair  distance (Å)  pairs a cell  J (meV)  error (meV)
V–V   3.82–3.83     2             124.055  0.375
V–V   6.02–6.02     2             1.001    0.205
V–V   6.49–6.49     2             15.396   0.137
V–V   6.73–6.73     2             0.666    0.166
V–V   9.14–9.14     2             0.018    0.193
V–V   9.35–9.35     4             0.121    0.085
V–V   9.94–9.94     2             -1.149   0.352
V–V   10.98–10.98   2             -0.135   0.200
V–V   12.19–12.19   2             0.123    0.139
V–V   12.95–12.96   2             0.071    0.193
V–V   12.98–12.98   2             0.648    0.236
V–V   13.46–13.46   2             -0.011   0.101

Our DFT code, HSE06, polymorph S3, the lowest order, run in supercell 100/012/004
Crystal: 96 atoms, lattice volume = 2927.778 Å³
Magnetization: 8.0000 μB (552.0000 up, 544.0000 down)
Absolute magnetization: 15.2186 μB (∫|ρ↑−ρ↓|, with the PAW one-centre terms)
E sigma→0 (E₀):  -442827.721951 eV

Our DFT code, HSE06, polymorph S3, a rival (uuuuuudd in 100/012/004), run in supercell 100/012/004
Crystal: 96 atoms, lattice volume = 2927.778 Å³
Magnetization: 4.0000 μB (550.0000 up, 546.0000 down)
Absolute magnetization: 15.1674 μB (∫|ρ↑−ρ↓|, with the PAW one-centre terms)
E sigma→0 (E₀):  -442827.721130 eV

Classical Monte Carlo on the fitted couplings, without anisotropy, polymorph S3. The order parameter m is the root of the spins' share in their strongest wavevector, and the other columns are the largest cell's. χ is from the net moment's mean square with nothing subtracted, so in a cell with a net moment it grows with the cell
T (K)  m, 512 spins  m, 1152 spins  m, 3456 spins  C (k_B a spin)  χ (μB/T a spin)  net moment / saturation  wavevector
45     0.736         0.609          0.705          1.10            2.17             0.298                    0 0 0.333
55.7   0.675         0.614          0.543          1.16            5.28             0.517                    0 0 0
73.9   0.601         0.720          0.517          0.99            1.13             0.275                    0 0 0.167
91.4   0.577         0.671          0.508          0.95            2.76             0.478                    0 0 0
121    0.494         0.462          0.396          0.94            0.324            0.187                    0 0 0.333
150    0.414         0.393          0.416          1.34            0.667            0.299                    0 0 0.333
199    0.381         0.335          0.286          1.06            0.066            0.104                    0 0 0.333
264    0.323         0.272          0.195          1.08            0.0391           0.090                    0 0 0.333
327    0.304         0.229          0.148          1.14            0.0159           0.064                    0 0 0.167

Peaks in that Monte Carlo, polymorph S3
spins  peak of m's variance (K)  maximum of smoothed C (K)  its height (k_B a spin)
512    35.86                     404                        1.22
1152   129.84                    214                        1.17
3456   143.0                     2 (the coldest run)        1.25
peak of m's variance for 8 sets of couplings drawn from the fit's errors, each cooled through half as many temperatures, 512 spins (K): 90.18, 53.0, 53.06, 52.84, 52.8, 53.35, 53.51, 53.16
their standard deviation (K): 13.11
m at the lowest temperature (2 K), from the smallest cell to the largest: 0.642, 0.751, 0.728
the largest cell's strongest wavevector at the 33 temperatures below the peak: 0 0 0.333 at 21; 0 0 0.167 at 9; 0 0 0 at 3
its highest m there: 0.736

The lowest order after its own relaxation in r²SCAN+U+D4, polymorph S3
state         atoms  volume (Å³ an atom)  space group  E (eV)         gap (eV)  moments (μB)
lowest order  24     30.498               C2           -110880.87869  1.305     N -0.44,-0.23,-0.23,-0.44 V +1.19,+1.19



Our DFT code, the lowest of the runs with spin–orbit coupling, polymorph S3. Fully relativistic potentials give this energy a zero of its own.
r²SCAN+U gives a shell that isn't half full too little orbital moment, in an f shell by several times, so its orbital and total moments here are unreliable
Magnetization: |M| = 1.9998 μB,  M = (-0.0088, +1.9997, -0.0188) μB
E sigma→0 (E₀):  -110716.331223 eV
--- Hubbard shell moments (per corrected site; Tr N in electrons; μ in μ_B) ---
  shell 0 (V): Tr N=3.5201  μ_S=(-0.0081, +1.8646, -0.0179)  μ_L=(-0.0005, -0.0268, -0.0005)  μ=(-0.0086, +1.8378, -0.0184)
  shell 1 (V): Tr N=3.5206  μ_S=(-0.0083, +1.8623, -0.0172)  μ_L=(+0.0006, -0.0267, +0.0008)  μ=(-0.0077, +1.8355, -0.0163)

Our DFT code, high-frequency dielectric response in HSE06, polymorph S3
The run left the spins that it started with, so it sets no share of exact exchange, and the final method is HSE06+D4.

On the structure relaxed in HSE06+D4, polymorph S3 (24 atoms, C2, 29.419 Å³ an atom). The gaps are between the points of a coarse k-mesh, and so are upper limits
method and order        E (eV)         gap (eV)  net moment (μB)  moments (μB)
HSE06+D4, lowest order  -110712.62684  1.281     2.0              N -0.13,-0.09,-0.09,-0.13 V +0.70,+0.70

The lowest order's own cell after that relaxation, and its moments over 0.3 μB, polymorph S3
a =  -0.0020   6.4221  -0.0005  (Å; length 6.422)
b =  -0.9548  -0.0002   6.5742  (Å; length 6.643)
c =  16.7260  -3.2163  -0.0118  (Å; length 17.032)
element  fractional position   moment (μB)
V        0.2532 0.6241 0.4726  +0.70
V        0.7806 0.3750 0.5274  +0.70

### Limits

An order is the lowest only among the collinear ones that were tried, and on the one state of the open shells that they started from. Any temperature is for classical spins with fitted couplings. For an open f shell that isn't half filled, those leave out the shell's large anisotropy, and the temperature is no prediction.

## Charges and bonding of Ba5VSe4N2 in polymorph S3

It is one ordered structure, in space group C2/m.

Bader's analysis divides space at the surfaces across which the electron density has no gradient, so that each nucleus has a basin. The basins were found in the density of all electrons, rebuilt from the projector-augmented waves, with the weights of Yu and Trinkle in critic2. The smooth valence density was then added up in them, since a grid can't resolve the cusps at the nuclei.

The cell has 24 atoms, and these vectors in Å, which fix the axes x, y and z and all fractional coordinates: a₁ = (0.0000, 6.4209, 0.0000); a₂ = (-0.9498, 0.0000, 6.5920); a₃ = (16.8614, -3.2104, 0.0201). The density is that of r²SCAN+rVV10 in VASP at 600 eV, on a 4×4×2 mesh of k-points, and is tabulated on a grid of 96×96×250 points. A Hubbard U − J of 1.8 eV on the d shell of V is added, as calculated in VASP for this composition, chosen within the range tried to match HSE06's moment, and the structure is kept as it was relaxed, without a U and with the relaxation's own spins. The spins are in the lowest collinear order that was found for a cell of 24 atoms, with all parallel.

```
       N       E                     dE             d eps       ncg     rms          rms(c)
DAV:   1     0.287336740537E+04    0.28734E+04   -0.78122E+04  8536   0.172E+03
DAV:   2     0.178395803216E+03   -0.26950E+04   -0.26318E+04 15256   0.888E+02
DAV:   3    -0.471956018325E+03   -0.65035E+03   -0.61220E+03 16096   0.449E+02
DAV:   4    -0.573170199833E+03   -0.10121E+03   -0.98978E+02 16320   0.195E+02
DAV:   5    -0.581749079142E+03   -0.85789E+01   -0.84503E+01 16176   0.723E+01
DAV:   6    -0.582689734420E+03   -0.94066E+00   -0.92538E+00 16016   0.173E+01    0.384E+01
DAV:   7    -0.499367452973E+03    0.83322E+02   -0.71426E+01 14720   0.521E+01    0.181E+01
DAV:   8    -0.498035886562E+03    0.13316E+01   -0.29655E+01 15520   0.251E+01    0.156E+01
DAV:   9    -0.497707644309E+03    0.32824E+00   -0.50396E+00 15272   0.213E+01    0.116E+01
DAV:  10    -0.497271374483E+03    0.43627E+00   -0.70353E+00 14264   0.982E+00    0.426E+00
DAV:  11    -0.497486604472E+03   -0.21523E+00   -0.17134E+00 14760   0.992E+00    0.362E+00
DAV:  12    -0.497398414552E+03    0.88190E-01   -0.57148E-01 15624   0.558E+00    0.135E+00
DAV:  13    -0.497409007785E+03   -0.10593E-01   -0.94016E-02 14384   0.165E+00    0.689E-01
DAV:  14    -0.497406546551E+03    0.24612E-02   -0.45284E-02 15552   0.147E+00    0.387E-01
DAV:  15    -0.497405713204E+03    0.83335E-03   -0.16031E-02 14864   0.772E-01    0.287E-01
DAV:  16    -0.497405742678E+03   -0.29474E-04   -0.12828E-02 15904   0.887E-01    0.203E-01
DAV:  17    -0.497405318777E+03    0.42390E-03   -0.19464E-03 14864   0.281E-01    0.199E-01
DAV:  18    -0.497404820853E+03    0.49792E-03   -0.22672E-03 14144   0.250E-01    0.903E-02
DAV:  19    -0.497404566204E+03    0.25465E-03   -0.11473E-03 14160   0.218E-01    0.565E-02
DAV:  20    -0.497404585896E+03   -0.19692E-04   -0.71992E-04 13880   0.102E-01    0.366E-02
DAV:  21    -0.497404579187E+03    0.67091E-05   -0.10408E-04 12336   0.587E-02    0.280E-02
DAV:  22    -0.497404558871E+03    0.20316E-04   -0.55971E-05 10640   0.578E-02    0.218E-02
DAV:  23    -0.497404560069E+03   -0.11980E-05   -0.53104E-05 10312   0.500E-02
   1 F= -.49740456E+03 E0= -.49740456E+03  d E =-.462027E-11  mag=     2.0000
```

This is critic2's table, with the atoms in order of atomic number. Volumes are in bohr³, each of 0.14818 Å³. The last column has the valence electrons in each basin, and the columns cp, ncp and mult, which label the sites, aren't used. Nor are Pop and Lap, the sums of the whole density and its Laplacian, which the cusps spoil.

```
* Integrated atomic properties
# Integrable properties 1 to 4
# Id   cp   ncp   Name  Z   mult     Volume            Pop             Lap          electrons
  1    1    1      N    7   --   1.13530624E+02  8.78161233E+00  1.62468650E+00  6.58384118E+00
  2    2    2      N    7   --   1.52074406E+02  8.53515647E+00 -5.69998015E+00  6.54648997E+00
  3    3    2      N    7   --   1.52074406E+02  8.53515647E+00 -5.69998015E+00  6.54648997E+00
  4    4    1      N    7   --   1.13979233E+02  8.78694826E+00 -1.99118676E+00  6.58917709E+00
  5    5    3      V    23  --   6.91512909E+01  2.08627020E+01 -6.04152992E-01  1.13564738E+01
  6    6    3      V    23  --   6.91512909E+01  2.08627020E+01 -6.04152994E-01  1.13564738E+01
  7    7    4      Se   34  --   3.00014704E+02  1.14703405E+02 -2.19591697E+02  7.43650375E+00
  8    8    5      Se   34  --   2.76361348E+02  3.45504704E+01 -7.38834400E+01  7.41417749E+00
  9    9    6      Se   34  --   2.57586921E+02  3.52296887E+01 -2.04825004E+00  7.35475506E+00
  10   10   6      Se   34  --   2.57586921E+02  3.52296887E+01 -2.04824997E+00  7.35475506E+00
  11   11   7      Se   34  --   2.95283782E+02  3.41729517E+01  2.66489068E+01  7.43192887E+00
  12   12   5      Se   34  --   2.76361348E+02  3.45504704E+01 -7.38834400E+01  7.41417749E+00
  13   13   7      Se   34  --   2.95283782E+02  3.41729517E+01  2.66489067E+01  7.43192887E+00
  14   14   8      Se   34  --   2.84325938E+02  1.14685792E+02 -1.92831861E+02  7.41907993E+00
  15   15   9      Ba   56  --   1.86489533E+02  7.01769795E+02  3.35035149E+02  8.58160911E+00
  16   16   10     Ba   56  --   1.95510355E+02  7.01750708E+02  1.91427588E+02  8.56306611E+00
  17   17   11     Ba   56  --   1.93194395E+02  5.27587554E+01 -3.58344855E+00  8.55819791E+00
  18   18   12     Ba   56  --   1.94375057E+02  5.33959716E+01  3.04391315E+00  8.57449271E+00
  19   19   13     Ba   56  --   1.85488632E+02  5.37883974E+01  2.30420300E+00  8.60304421E+00
  20   20   11     Ba   56  --   1.93194395E+02  5.27587554E+01 -3.58344855E+00  8.55819791E+00
  21   21   12     Ba   56  --   1.94375057E+02  5.33959716E+01  3.04391315E+00  8.57449271E+00
  22   22   14     Ba   56  --   1.88038148E+02  5.29736840E+01 -3.01409021E+00  8.57380154E+00
  23   23   14     Ba   56  --   1.88038148E+02  5.29736840E+01 -3.01409027E+00  8.57380154E+00
  24   24   13     Ba   56  --   1.85488632E+02  5.37883974E+01  2.30420299E+00  8.60304421E+00
------------------------------------------------------------------------------------------------
  Sum                            4.81695835E+03  2.34301382E+03 -3.98599287E-09  1.94000000E+02
```

critic2 took 8.2 s, reading the grids included, with 16 threads (AMD EPYC).

The basins hold 194.000 of the cell's 194 valence electrons, and fill 713.80 of its 713.80 Å³. An atom's charge is the valence count that the calculation gives it, less the electrons N in its basin. Its radius is that of a sphere of the basin's volume.

The moments are sums of VASP's spin density in soft-edged spheres round the atoms, as large as can be without overlapping (radii N 0.78 Å, V 0.78 Å). They miss the spin between the spheres, so they can lie below VASP's projected moments.

| Site | Atoms | Fractional position | Valence | N | Charge (e) | Volume (Å³) | Radius (Å) | Moment in a sphere (μB) |
| --- | --- | --- | --- | --- | --- | --- | --- | --- |
| Ba1 | 1 | 0.500 0.500 0.000 | 10 | 8.582 | +1.418 | 27.63 | 1.88 | 0.00 |
| Ba2 | 1 | 0.000 0.000 0.000 | 10 | 8.563 | +1.437 | 28.97 | 1.91 | 0.00 |
| Ba3 | 2 | 0.895 0.420 0.789 | 10 | 8.558 | +1.442 | 28.63 | 1.90 | 0.00, 0.00 |
| Ba4 | 2 | 0.402 0.936 0.804 | 10 | 8.575 | +1.425 | 28.80 | 1.90 | 0.00, 0.00 |
| Ba5 | 2 | 0.311 0.387 0.623 | 10 | 8.603 | +1.397 | 27.49 | 1.87 | 0.00, 0.00 |
| Ba6 | 2 | 0.798 0.893 0.596 | 10 | 8.574 | +1.426 | 27.86 | 1.88 | +0.01, +0.01 |
| V | 2 | 0.236 0.623 0.473 | 13 | 11.357 | +1.643 | 10.25 | 1.35 | +0.74, +0.74 |
| Se1 | 1 | 0.000 0.500 0.000 | 6 | 7.436 | -1.436 | 44.46 | 2.20 | 0.00 |
| Se2 | 2 | 0.405 0.438 0.810 | 6 | 7.414 | -1.414 | 40.95 | 2.14 | 0.00, 0.00 |
| Se3 | 2 | 0.298 0.907 0.596 | 6 | 7.355 | -1.355 | 38.17 | 2.09 | -0.01, -0.01 |
| Se4 | 2 | 0.102 0.079 0.205 | 6 | 7.432 | -1.432 | 43.76 | 2.19 | 0.00, 0.00 |
| Se5 | 1 | 0.500 0.000 0.000 | 6 | 7.419 | -1.419 | 42.13 | 2.16 | 0.00 |
| N1 | 2 | 0.000 0.500 0.500 | 5 | 6.587 | -1.587 | 16.86 | 1.59 | -0.16, -0.16 |
| N2 | 2 | 0.189 0.690 0.378 | 5 | 6.546 | -1.546 | 22.54 | 1.75 | -0.10, -0.10 |

For an error bar the charges were found again in r²SCAN+U with lighter settings: 500 eV, a 2×2×1 mesh, a grid of 80×80×216 points and no rVV10.

```
* Integrated atomic properties
# Integrable properties 1 to 4
# Id   cp   ncp   Name  Z   mult     Volume            Pop             Lap          electrons
  1    1    1      N    7   --   1.13321623E+02  8.95947035E+00  1.44575706E+00  6.58050110E+00
  2    2    2      N    7   --   1.51992751E+02  8.53243288E+00 -1.09407136E+01  6.54383660E+00
  3    3    2      N    7   --   1.51992751E+02  8.53243288E+00 -1.09407136E+01  6.54383660E+00
  4    4    1      N    7   --   1.13805910E+02  8.96518346E+00 -5.07862176E+00  6.58621809E+00
  5    5    3      V    23  --   6.93666340E+01  2.35093874E+01 -1.04926320E+00  1.13662840E+01
  6    6    3      V    23  --   6.93666340E+01  2.35093874E+01 -1.04926320E+00  1.13662840E+01
  7    7    4      Se   34  --   3.00908248E+02  1.68686852E+02 -2.50910203E+02  7.45812407E+00
  8    8    5      Se   34  --   2.76902755E+02  3.44749625E+01  7.90190703E+01  7.42951495E+00
  9    9    6      Se   34  --   2.58003706E+02  3.39117740E+01 -1.48529140E+01  7.36779065E+00
  10   10   6      Se   34  --   2.58003706E+02  3.39117740E+01 -1.48529137E+01  7.36779065E+00
  11   11   7      Se   34  --   2.96090057E+02  3.45351208E+01 -9.61227379E+01  7.45053456E+00
  12   12   5      Se   34  --   2.76902755E+02  3.44749625E+01  7.90190707E+01  7.42951495E+00
  13   13   7      Se   34  --   2.96090057E+02  3.45351208E+01 -9.61227378E+01  7.45053456E+00
  14   14   8      Se   34  --   2.85040778E+02  1.68665296E+02 -1.40248946E+02  7.43671819E+00
  15   15   9      Ba   56  --   1.85781113E+02  1.13659716E+03 -3.08316946E+00  8.56377726E+00
  16   16   10     Ba   56  --   1.94709753E+02  1.13657635E+03  4.91556228E+02  8.54383053E+00
  17   17   11     Ba   56  --   1.92552653E+02  4.98264078E+01 -7.29817664E+00  8.54250055E+00
  18   18   12     Ba   56  --   1.93683597E+02  5.34890444E+01 -1.11208408E+01  8.55645296E+00
  19   19   13     Ba   56  --   1.85365497E+02  5.41056328E+01  7.11030951E+00  8.59531405E+00
  20   20   11     Ba   56  --   1.92552653E+02  4.98264078E+01 -7.29817664E+00  8.54250055E+00
  21   21   12     Ba   56  --   1.93683597E+02  5.34890444E+01 -1.11208408E+01  8.55645296E+00
  22   22   14     Ba   56  --   1.87737813E+02  5.23801966E+01  8.41474390E+00  8.56318922E+00
  23   23   14     Ba   56  --   1.87737813E+02  5.23801966E+01  8.41474370E+00  8.56318922E+00
  24   24   13     Ba   56  --   1.85365497E+02  5.41056328E+01  7.11030947E+00  8.59531405E+00
------------------------------------------------------------------------------------------------
  Sum                            4.81695835E+03  3.31798023E+03 -8.45413073E-09  1.94000004E+02
```

critic2 took 3.6 s, reading the grids included, with 16 threads (AMD EPYC).

Then they were found with those settings in the hybrid HSE06, with no U.

```
       N       E                     dE             d eps       ncg     rms          rms(c)
DAV:   1    -0.180888410119E+03   -0.18089E+03   -0.81300E+00  2936   0.143E+01    0.385E+00
DAV:   2    -0.180942077474E+03   -0.53667E-01   -0.31135E-01  3800   0.463E+00    0.310E+00
DAV:   3    -0.180936577383E+03    0.55001E-02   -0.46431E-02  3464   0.145E+00    0.237E+00
DAV:   4    -0.180935901418E+03    0.67596E-03   -0.17946E-02  3120   0.726E-01    0.177E+00
DAV:   5    -0.180936065736E+03   -0.16432E-03   -0.50417E-03  2500   0.450E-01    0.133E+00
DAV:   6    -0.180936125517E+03   -0.59781E-04   -0.13394E-03  1664   0.367E-01    0.996E-01
DAV:   7    -0.180936208704E+03   -0.83187E-04   -0.11413E-03  1644   0.326E-01    0.748E-01
DAV:   8    -0.180936317752E+03   -0.10905E-03   -0.76038E-04  1536   0.350E-01    0.562E-01
DAV:   9    -0.180936441013E+03   -0.12326E-03   -0.71822E-04  1508   0.323E-01    0.422E-01
DAV:  10    -0.180936549442E+03   -0.10843E-03   -0.55967E-04  1460   0.326E-01    0.316E-01
DAV:  11    -0.180936638970E+03   -0.89527E-04   -0.47483E-04  1428   0.296E-01    0.238E-01
DAV:  12    -0.180936714262E+03   -0.75293E-04   -0.41523E-04  1380   0.290E-01    0.178E-01
DAV:  13    -0.180936776664E+03   -0.62402E-04   -0.35310E-04  1368   0.258E-01    0.134E-01
DAV:  14    -0.180936826825E+03   -0.50161E-04   -0.29964E-04  1344   0.250E-01
   1 F= -.18093683E+03 E0= -.18093683E+03  d E =-.888284E-12  mag=     2.0000
```

```
* Integrated atomic properties
# Integrable properties 1 to 4
# Id   cp   ncp   Name  Z   mult     Volume            Pop             Lap          electrons
  1    1    1      N    7   --   1.13177957E+02  8.95340016E+00  2.16339694E+00  6.57480153E+00
  2    2    2      N    7   --   1.52020387E+02  8.53645605E+00 -1.11083567E+01  6.54689259E+00
  3    3    2      N    7   --   1.52020354E+02  8.53645145E+00 -1.11078408E+01  6.54689156E+00
  4    4    1      N    7   --   1.13679170E+02  8.95920547E+00 -3.96981787E+00  6.58060379E+00
  5    5    3      V    23  --   7.08161749E+01  2.35415829E+01 -9.04270504E-01  1.13980652E+01
  6    6    3      V    23  --   7.08159291E+01  2.35415686E+01 -9.04361465E-01  1.13980609E+01
  7    7    4      Se   34  --   3.01557886E+02  1.68687273E+02 -2.35631438E+02  7.45890977E+00
  8    8    5      Se   34  --   2.77423442E+02  3.44740626E+01  7.86618692E+01  7.42867829E+00
  9    9    6      Se   34  --   2.58345411E+02  3.39064514E+01 -1.25162767E+01  7.36178943E+00
  10   10   6      Se   34  --   2.58345487E+02  3.39064486E+01 -1.25172469E+01  7.36179018E+00
  11   11   7      Se   34  --   2.96787390E+02  3.45353363E+01 -9.15592237E+01  7.45100087E+00
  12   12   5      Se   34  --   2.77423486E+02  3.44740636E+01  7.86578509E+01  7.42867900E+00
  13   13   7      Se   34  --   2.96787663E+02  3.45353282E+01 -9.15575927E+01  7.45099870E+00
  14   14   8      Se   34  --   2.85517783E+02  1.68664522E+02 -1.31673977E+02  7.43650507E+00
  15   15   9      Ba   56  --   1.85299908E+02  1.13658260E+03 -1.13151689E+01  8.56432156E+00
  16   16   10     Ba   56  --   1.94135228E+02  1.13656068E+03  4.71983734E+02  8.54337828E+00
  17   17   11     Ba   56  --   1.91892681E+02  4.98220203E+01 -8.31224431E+00  8.53865231E+00
  18   18   12     Ba   56  --   1.93123794E+02  5.34870844E+01 -1.15634522E+01  8.55536476E+00
  19   19   13     Ba   56  --   1.84502529E+02  5.40957182E+01  4.96081920E+00  8.58559040E+00
  20   20   11     Ba   56  --   1.91892630E+02  4.98220174E+01 -8.31258645E+00  8.53864880E+00
  21   21   12     Ba   56  --   1.93123828E+02  5.34870862E+01 -1.15635832E+01  8.55536599E+00
  22   22   14     Ba   56  --   1.86883313E+02  5.23714634E+01  6.56340057E+00  8.55471246E+00
  23   23   14     Ba   56  --   1.86883318E+02  5.23714618E+01  6.56530488E+00  8.55470941E+00
  24   24   13     Ba   56  --   1.84502602E+02  5.40957215E+01  4.96106137E+00  8.58559340E+00
------------------------------------------------------------------------------------------------
  Sum                            4.81695835E+03  3.31794800E+03 -4.33018066E-09  1.94000004E+02
```

The error bar is the root of the sum of the squares of the two changes in each element's mean. It covers the settings and the choice between these two functionals, and not the choice of how to divide space.

| Element | First run (e) | Lighter settings (e) | HSE06 (e) | ± |
| --- | --- | --- | --- | --- |
| Ba | +1.424 | +1.438 | +1.442 | 0.015 |
| V | +1.643 | +1.634 | +1.602 | 0.033 |
| Se | -1.407 | -1.424 | -1.422 | 0.017 |
| N | -1.567 | -1.564 | -1.562 | 0.003 |

Hirshfeld's rule divides space otherwise. It shares the density at each point among the atoms in proportion to their free, neutral densities, and usually gives smaller charges. Here it was applied to the smooth valence density of the first run.

```
* Integrated atomic properties
# Integrable properties 1 to 4
# Id   cp   ncp   Name  Z   mult     Volume            Pop             Lap          electrons
  1    1    1      N    7   --   6.22225028E+01  7.58838972E+00 -1.85787092E+00  5.39522674E+00
  2    2    2      N    7   --   7.42239998E+01  7.42020469E+00 -1.72872895E+00  5.43486845E+00
  3    3    2      N    7   --   7.42239998E+01  7.42020469E+00 -1.72872895E+00  5.43486845E+00
  4    4    1      N    7   --   6.22225021E+01  7.58838955E+00 -1.86512116E+00  5.39522673E+00
  5    5    3      V    23  --   1.32985123E+02  2.22671750E+01  1.33342154E+00  1.27368907E+01
  6    6    3      V    23  --   1.32985123E+02  2.22671750E+01  1.33342154E+00  1.27368907E+01
  7    7    4      Se   34  --   1.82452438E+02  1.13568210E+02 -1.87033977E+00  6.33393920E+00
  8    8    5      Se   34  --   1.72262644E+02  3.34188167E+01 -1.80591119E+00  6.32072885E+00
  9    9    6      Se   34  --   1.62767282E+02  3.40540205E+01 -1.81062157E+00  6.22224579E+00
  10   10   6      Se   34  --   1.62767282E+02  3.40540205E+01 -1.81062157E+00  6.22224579E+00
  11   11   7      Se   34  --   1.78565091E+02  3.30233452E+01 -1.81767526E+00  6.31719333E+00
  12   12   5      Se   34  --   1.72262644E+02  3.34188167E+01 -1.80591119E+00  6.32072885E+00
  13   13   7      Se   34  --   1.78565091E+02  3.30233452E+01 -1.81767526E+00  6.31719333E+00
  14   14   8      Se   34  --   1.75915676E+02  1.13552953E+02 -1.92816152E+00  6.32230802E+00
  15   15   9      Ba   56  --   2.99245202E+02  7.02932276E+02  1.65090784E+00  9.70607051E+00
  16   16   10     Ba   56  --   3.09577001E+02  7.02884228E+02  1.61106477E+00  9.66248134E+00
  17   17   11     Ba   56  --   3.01318137E+02  5.38794517E+01  2.00187874E+00  9.65065923E+00
  18   18   12     Ba   56  --   3.01615959E+02  5.45005993E+01  1.93713595E+00  9.64473545E+00
  19   19   13     Ba   56  --   2.65307602E+02  5.48400887E+01  2.03438611E+00  9.63900515E+00
  20   20   11     Ba   56  --   3.01318137E+02  5.38794517E+01  2.00187874E+00  9.65065923E+00
  21   21   12     Ba   56  --   3.01615959E+02  5.45005993E+01  1.93713595E+00  9.64473545E+00
  22   22   14     Ba   56  --   2.73615675E+02  5.40459842E+01  1.98587500E+00  9.62604692E+00
  23   23   14     Ba   56  --   2.73615675E+02  5.40459842E+01  1.98587500E+00  9.62604692E+00
  24   24   13     Ba   56  --   2.65307602E+02  5.48400887E+01  2.03438611E+00  9.63900515E+00
------------------------------------------------------------------------------------------------
  Sum                            4.81695835E+03  2.34301382E+03 -6.58492505E-09  1.94000000E+02
```

critic2 took 18.1 s, reading the grids included, with 16 threads (AMD EPYC).

| Element | Valence | Mean N | Hirshfeld charge (e) | Bader charge (e) |
| --- | --- | --- | --- | --- |
| Ba | 10 | 9.649 | +0.351 | +1.424 |
| V | 13 | 12.737 | +0.263 | +1.643 |
| Se | 6 | 6.297 | -0.297 | -1.407 |
| N | 5 | 5.415 | -0.415 | -1.567 |

The nominal charges are oxidation states that were assumed with the composition, and not calculated, so they need not be this structure's. Against them the mean Bader charges are Ba +1.42 for +2 (71%), V +1.64 for +4 (41%), Se -1.41 for -2 (70%) and N -1.57 for -3 (52%).

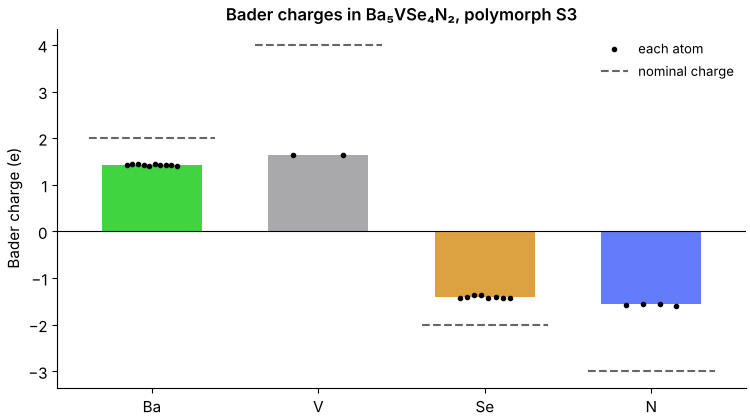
The Bader charge of each atom (dots) and each element's mean (bars), with the assumed nominal charges (dashed).

Neighbours are pairs with no third atom in the sphere that they span, and within 1.2 times either atom's nearest distance, with each distance scaled by the two covalent radii. A contact with under a fifth of the density of the densest one between the same elements is left out, as is one whose line dips twice. Along each pair's straight line the density of all electrons was interpolated, and its least value found. That lies close to the bond critical point of an unbent bond. It is low where closed shells touch, and higher where electrons are shared. Its place divides the distance into two radii.

| Pair | Distance (Å) | In the cell | Least density (e/Å³) | First radius (Å) | Second radius (Å) |
| --- | --- | --- | --- | --- | --- |
| V–N2 | 1.726 | 2 | 1.406 | 0.90 | 0.83 |
| V–N1 | 1.886 | 4 | 0.893 | 0.94 | 0.94 |
| V–Se3 | 2.604 | 2 | 0.319 | 1.15 | 1.46 |
| Ba6–N2 | 2.747 | 2 | 0.222 | 1.48 | 1.26 |
| Ba5–N1 | 2.804 | 4 | 0.215 | 1.49 | 1.32 |
| Ba3–N2 | 2.811 | 2 | 0.199 | 1.49 | 1.32 |
| Ba5–Se2 | 3.122 | 2 | 0.193 | 1.53 | 1.59 |
| Ba5–Se3 | 3.167 | 2 | 0.173 | 1.55 | 1.62 |
| Ba1–Se2 | 3.177 | 2 | 0.172 | 1.56 | 1.62 |
| Ba1–Se1 | 3.210 | 2 | 0.166 | 1.57 | 1.64 |
| Ba2–Se5 | 3.210 | 2 | 0.165 | 1.57 | 1.64 |
| Ba6–Se3 | 3.212 | 4 | 0.164 | 1.57 | 1.64 |
| Ba4–Se4 | 3.215 | 4 | 0.165 | 1.58 | 1.64 |
| Ba3–Se2 | 3.229 | 4 | 0.160 | 1.58 | 1.65 |
| Ba4–Se5 | 3.277 | 2 | 0.147 | 1.61 | 1.67 |
| Ba3–Se4 | 3.324 | 2 | 0.134 | 1.63 | 1.70 |
| Ba4–Se2 | 3.329 | 2 | 0.134 | 1.63 | 1.70 |
| Ba1–Se5 | 3.330 | 2 | 0.132 | 1.63 | 1.70 |
| Ba2–Se1 | 3.330 | 2 | 0.135 | 1.63 | 1.70 |
| Ba6–Se4 | 3.332 | 2 | 0.132 | 1.63 | 1.70 |
| Ba4–Se2 | 3.334 | 2 | 0.133 | 1.63 | 1.70 |
| Ba3–Se4 | 3.339 | 2 | 0.132 | 1.64 | 1.70 |
| Ba2–Se4 | 3.419 | 2 | 0.114 | 1.68 | 1.74 |
| Ba4–Se3 | 3.478 | 2 | 0.101 | 1.70 | 1.77 |
| Ba3–Se1 | 3.515 | 2 | 0.098 | 1.72 | 1.79 |
| Ba5–Se3 | 3.552 | 2 | 0.092 | 1.70 | 1.85 |
| Ba6–Se3 | 3.678 | 2 | 0.074 | 1.77 | 1.91 |
| Ba5–V | 3.157 | 2 | 0.121 | 1.70 | 1.45 |
| Ba6–V | 3.468 | 2 | 0.089 | 1.80 | 1.66 |
| Ba5–Ba6 | 3.895 | 2 | 0.037 | 1.95 | 1.95 |
| Ba3–Ba5 | 4.252 | 4 | 0.031 | 2.13 | 2.13 |
| Ba4–Ba5 | 4.417 | 2 | 0.027 | 2.16 | 2.25 |
| Ba3–Ba4 | 4.581 | 4 | 0.031 | 2.29 | 2.29 |
| Ba2–Ba4 | 4.587 | 4 | 0.031 | 2.29 | 2.29 |

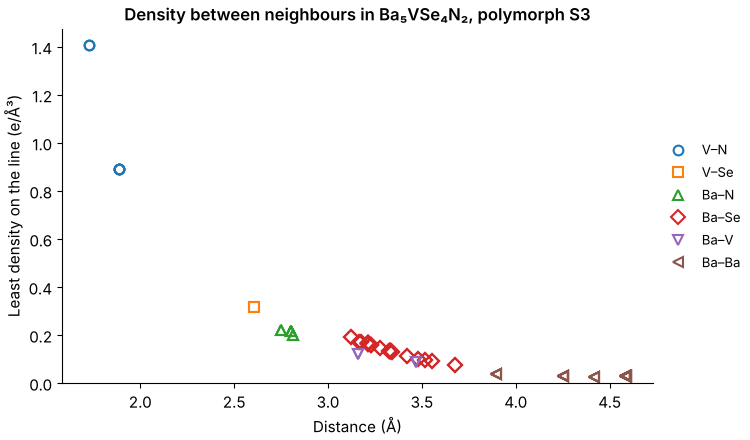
The least electron density on the straight line between each pair of neighbours, against their distance.

This is the density in e/Å³ along the densest contact of each pair of elements, against the share of the way from the first atom to the second.

| Share | V–N, 1.73 Å | V–Se, 2.60 Å | Ba–N, 2.75 Å | Ba–Se, 3.12 Å | Ba–V, 3.16 Å | Ba–Ba, 3.90 Å |
| --- | --- | --- | --- | --- | --- | --- |
| 0.15 | 20.6 | 10.7 | 24.3 | 14.2 | 13.5 | 5.03 |
| 0.20 | 12.3 | 5.6 | 6.63 | 3.74 | 3.6 | 1.87 |
| 0.25 | 9.07 | 2.41 | 2.65 | 1.8 | 1.75 | 0.942 |
| 0.30 | 5.85 | 1.02 | 1.53 | 1.04 | 0.995 | 0.434 |
| 0.35 | 3.6 | 0.503 | 0.938 | 0.584 | 0.542 | 0.19 |
| 0.40 | 2.3 | 0.341 | 0.559 | 0.333 | 0.295 | 0.0861 |
| 0.45 | 1.66 | 0.321 | 0.342 | 0.219 | 0.176 | 0.0471 |
| 0.50 | 1.42 | 0.365 | 0.241 | 0.194 | 0.129 | 0.0372 |
| 0.55 | 1.45 | 0.452 | 0.224 | 0.229 | 0.122 | 0.0469 |
| 0.60 | 1.67 | 0.589 | 0.276 | 0.316 | 0.143 | 0.0857 |
| 0.65 | 2.04 | 0.787 | 0.404 | 0.465 | 0.206 | 0.189 |
| 0.70 | 2.55 | 1.09 | 0.649 | 0.698 | 0.401 | 0.43 |
| 0.75 | 3.17 | 1.76 | 1.09 | 1.07 | 1.04 | 0.928 |
| 0.80 | 3.9 | 4.54 | 1.8 | 2.05 | 3.01 | 1.84 |
| 0.85 | 5.68 | 18.5 | 2.79 | 7.75 | 7.99 | 4.99 |

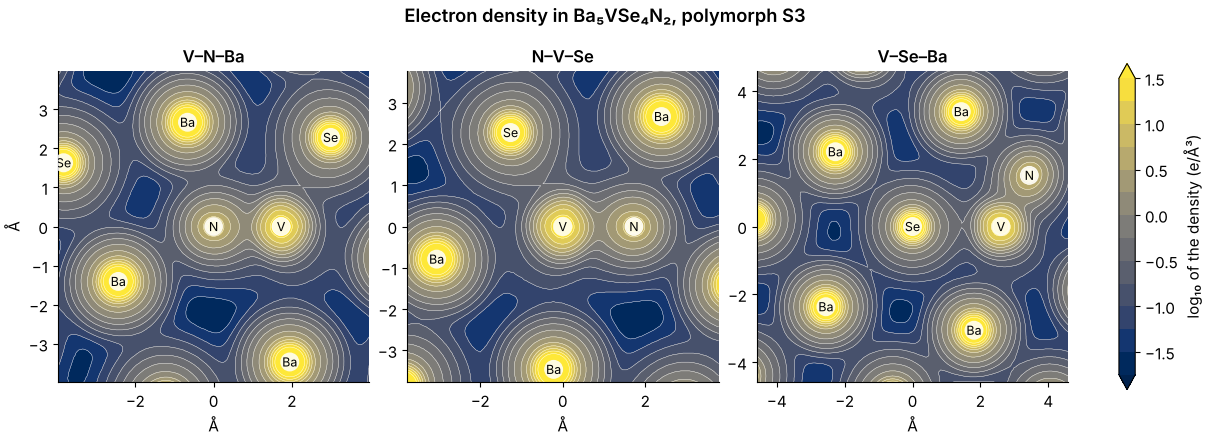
The density of all electrons in planes through V–N–Ba, N–V–Se and V–Se–Ba, with contours a quarter of a decade apart. Atoms within 0.35 Å of a plane are labelled.

The electron localisation function, ELF, is near 1 where electrons pair, 0.5 in a uniform gas, and near 0 between closed shells. It was found from the smooth valence orbitals, as the mean of the two spins', on a grid of 40×40×108 points, so it is only qualitative near a nucleus, and means nothing inside the cores. These are its values along the same lines.

| Share | V–N | V–Se | Ba–N | Ba–Se | Ba–V | Ba–Ba |
| --- | --- | --- | --- | --- | --- | --- |
| 0.25 | 0.74 | 0.60 | 0.88 | 0.88 | 0.89 | 0.90 |
| 0.30 | 0.70 | 0.33 | 0.89 | 0.86 | 0.85 | 0.79 |
| 0.35 | 0.59 | 0.13 | 0.85 | 0.71 | 0.70 | 0.50 |
| 0.40 | 0.45 | 0.12 | 0.67 | 0.40 | 0.38 | 0.13 |
| 0.45 | 0.35 | 0.27 | 0.37 | 0.16 | 0.13 | 0.03 |
| 0.50 | 0.37 | 0.57 | 0.14 | 0.16 | 0.06 | 0.01 |
| 0.55 | 0.53 | 0.78 | 0.13 | 0.38 | 0.06 | 0.03 |
| 0.60 | 0.71 | 0.85 | 0.32 | 0.67 | 0.05 | 0.15 |
| 0.65 | 0.80 | 0.86 | 0.58 | 0.81 | 0.06 | 0.52 |
| 0.70 | 0.81 | 0.85 | 0.76 | 0.85 | 0.14 | 0.79 |
| 0.75 | 0.76 | 0.81 | 0.81 | 0.85 | 0.43 | 0.88 |

| Pair | Mean ELF where the density is least |
| --- | --- |
| V–N | 0.33 |
| V–Se | 0.22 |
| Ba–N | 0.12 |
| Ba–Se | 0.12 |
| Ba–V | 0.08 |
| Ba–Ba | 0.03 |

Its maxima above 0.6 that lie over 0.45 Å from every nucleus mark bonding pairs, lone pairs, or the closed outer shell of an anion or a cation. One this close to a heavy atom can lie inside its core. In a void with almost no density the function is unreliable. Those over 0.5 Å beyond the nearest atom's covalent radius aren't listed. This is the highest beside each site.

| Nearest site | ELF | Fractional position | Distance (Å) | Next nearest | Its distance (Å) |
| --- | --- | --- | --- | --- | --- |
| Ba5 | 0.92 | 0.275 0.325 0.574 | 0.87 | N1 | 2.38 |
| Ba3 | 0.91 | 0.800 0.475 0.759 | 0.84 | N2 | 2.47 |
| Ba6 | 0.91 | 0.200 0.225 0.389 | 0.86 | V | 2.82 |
| Ba4 | 0.91 | 0.500 0.000 0.167 | 0.81 | Se4 | 2.78 |
| Ba2 | 0.91 | 0.925 0.075 0.972 | 0.83 | Se1 | 2.83 |
| Ba1 | 0.91 | 0.575 0.425 0.028 | 0.83 | Se2 | 2.79 |
| N2 | 0.89 | 0.825 0.275 0.657 | 0.67 | Ba3 | 2.30 |
| Se3 | 0.89 | 0.175 0.950 0.611 | 0.91 | Ba6 | 2.41 |
| Se2 | 0.87 | 0.575 0.525 0.139 | 0.87 | Ba1 | 2.32 |
| Se1 | 0.87 | 0.125 0.525 0.991 | 0.87 | Ba1 | 2.39 |
| Se4 | 0.87 | 0.025 0.875 0.806 | 0.87 | Ba4 | 2.46 |
| Se5 | 0.87 | 0.375 0.050 0.009 | 0.90 | Ba2 | 2.40 |
| N1 | 0.86 | 0.425 0.525 0.519 | 0.63 | V | 1.51 |
| V | 0.83 | 0.250 0.600 0.500 | 0.50 | N1 | 1.74 |

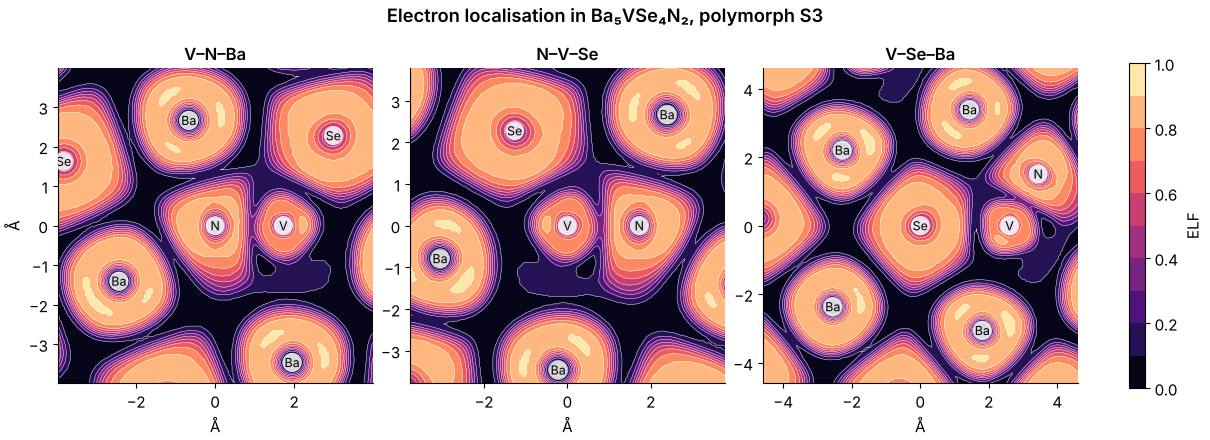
The electron localisation function of the valence electrons in planes through V–N–Ba, N–V–Se and V–Se–Ba. Atoms within 0.35 Å of a plane are labelled, and values inside their cores mean nothing. Any specks or ragged edges where the density is low are numerical noise.

VASP averages an electron's electrostatic energy in the smooth density over a small sphere round each nucleus. Between atoms of one element, a lower energy tends to bind the core electrons more tightly. It isn't a core level, which also feels exchange and correlation, and the true shape of the atom's own shells inside its sphere. So calculated core levels can split by more or less. These are VASP's values in eV, with the atoms in order of atomic number.

```
 average (electrostatic) potential at core
       1-121.1774       2-120.8958       3-120.8958       4-121.1776       5-102.1191
       6-102.1191       7 -57.0863       8 -57.4672       9 -57.6710      10 -57.6710
      11 -57.4144      12 -57.4672      13 -57.4144      14 -57.3985      15 -88.2234
      16 -88.6133      17 -88.4716      18 -88.7948      19 -88.2463      20 -88.4716
      21 -88.7948      22 -88.4559      23 -88.4559      24 -88.2463
```

| Site | Energy at the core (eV) | Below the element's mean (eV) | Madelung potential of the Bader charges (V) | Of the nominal charges (V) |
| --- | --- | --- | --- | --- |
| Ba1 | -88.223 | -0.25 | -11.70 | -17.48 |
| Ba2 | -88.613 | +0.14 | -11.32 | -16.77 |
| Ba3 | -88.472 | -0.01 | -11.41 | -17.21 |
| Ba4 | -88.795 | +0.32 | -10.81 | -15.90 |
| Ba5 | -88.246 | -0.23 | -10.80 | -14.73 |
| Ba6 | -88.456 | -0.02 | -10.84 | -14.29 |
| V | -102.119 | 0.00 | -20.99 | -43.44 |
| Se1 | -57.086 | -0.36 | +10.12 | +13.08 |
| Se2 | -57.467 | +0.02 | +11.00 | +14.66 |
| Se3 | -57.671 | +0.22 | +10.87 | +18.13 |
| Se4 | -57.414 | -0.03 | +10.75 | +14.18 |
| Se5 | -57.398 | -0.05 | +10.54 | +13.86 |
| N1 | -121.178 | +0.14 | +17.20 | +37.90 |
| N2 | -120.896 | -0.14 | +15.60 | +32.16 |

The Madelung potentials are Ewald sums over point charges at the other nuclei. A higher one binds electrons more tightly, but it leaves out the atom's own charge and the shapes of its neighbours, so it need not follow small shifts. Their energy, E = ½ Σ qV, is -9.38 eV per atom with the Bader charges and -27.64 with the nominal ones.

## Powder patterns and thermal motion of polymorph S3

DFT here is VASP in r²SCAN+rVV10.

The phonons here are calculated in the learned interatomic potential that was used for the structure search.

A powder pattern is how a laboratory would recognise the phase. The lines' places follow from the cell by Bragg's law, λ = 2d sin θ, and their strengths from the structure factor F = Σ f·exp(−2π² g·U·g)·exp(2πi g·r), summed over the atoms. Here g is the reciprocal vector of length 1/d, r an atom's place, U its tensor of mean square displacements, and f its scattering strength. For X-rays f starts at the atomic number and falls with sin θ/λ, and for neutrons it's a fixed length, which doesn't grow with the atomic number. Both come from standard tables for neutral, natural atoms. The wavelength is set to λ = 1.5406 Å (copper Kα₁) throughout.

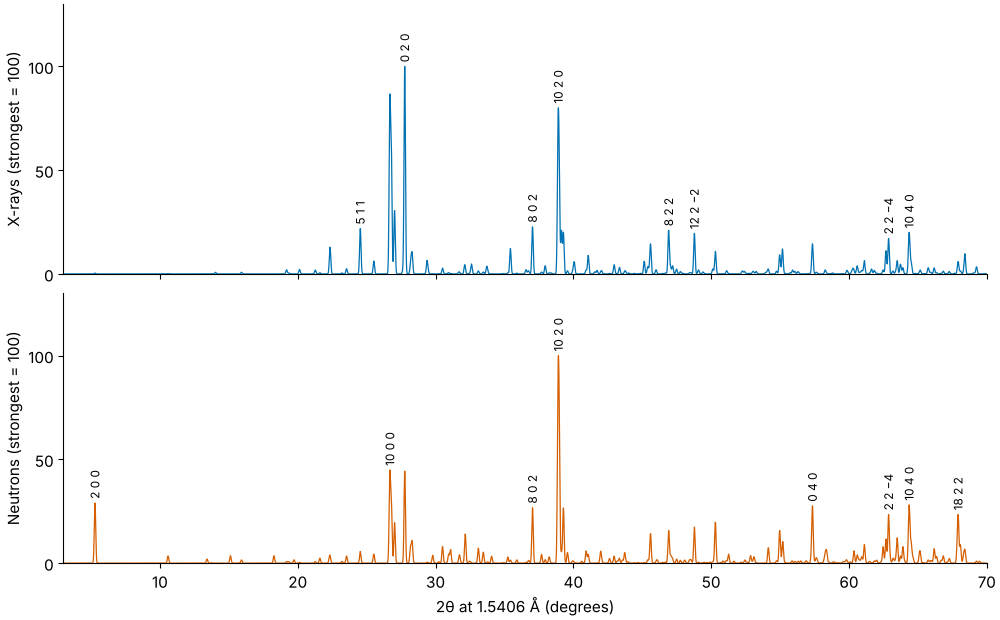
The calculated powder pattern of S3, for X-rays (top) and neutrons (bottom). Lines are given a full width of 0.12°, and some strong peaks are labelled, in the conventional cell of S3, by the reflection that adds the most at their top.

### Polymorph S3

DFT's static cell, in C2/m, has a = 33.723, b = 6.421 and c = 6.660 Å, with α = 90.0°, β = 98.1° and γ = 90.0°. No thermal expansion could be calculated for it, so that cell is used, and a warm sample's lines would shift.

Its harmonic phonons in the learned potential aren't all real as interpolated, so no thermal factors are applied, and the lines at high angles are too strong.

#### The strongest X-ray line, worked through

For 0 2 0, d = 3.2104 Å, so 2θ = 27.77° and sin θ/λ = 0.1557 per Å. Each element's sum is over its atoms in the calculated cell of 24, and holds their phases.

| Element | f (electrons) | Sum, real part | Imaginary part |
| --- | --- | --- | --- |
| N | 5.29 | 0.000 | 0.000 |
| V | 18.46 | 2.000 | 0.000 |
| Se | 28.91 | 8.000 | 0.000 |
| Ba | 47.47 | 10.000 | 0.000 |

Adding f times each sum gives |F| = 742.9 electrons. The line's strength is |F|² times the number of equivalent reflections, 2, times the Lorentz and polarisation factor (1 + cos²2θ)/(sin²θ·cos θ) = 31.9. Neutrons have the same form without the factor 1 + cos²2θ.

#### Lines

From 2θ = 3.1° to 70°, 189 distinct reflections reach 1% of the strongest for X-rays or for neutrons. These are the 150 strongest. Reflections that overlap are listed apart.

| h k l | d (Å) | 2θ (°) | Equivalents | X-ray F (electrons) | X-ray strength (strongest = 100) | Neutron F (fm) | Neutron strength (strongest = 100) |
| --- | --- | --- | --- | --- | --- | --- | --- |
| 2 0 0 | 16.6919 | 5.29 | 2 | 8.9 | 0.4 | 17.9 | 38.2 |
| 4 0 0 | 8.3459 | 10.59 | 2 | 10.6 | 0.1 | 12.3 | 4.5 |
| 0 0 1 | 6.5931 | 13.42 | 2 | 9.7 | 0.1 | 11.8 | 2.6 |
| 2 0 1 | 5.8556 | 15.12 | 2 | 1.7 | 0.0 | 17.9 | 4.7 |
| 4 0 1 | 4.8506 | 18.28 | 2 | 8.8 | 0.0 | 21.5 | 4.7 |
| 1 1 −1 | 4.6189 | 19.20 | 4 | 45.3 | 1.6 | 7.5 | 1.0 |
| 1 1 1 | 4.4973 | 19.72 | 4 | 10.5 | 0.1 | 11.0 | 2.1 |
| 3 1 −1 | 4.4074 | 20.13 | 4 | 56.4 | 2.3 | 5.6 | 0.5 |
| 8 0 0 | 4.1730 | 21.27 | 2 | 78.1 | 1.9 | 11.5 | 1.0 |
| 3 1 1 | 4.1103 | 21.60 | 4 | 32.0 | 0.6 | 14.7 | 3.2 |
| 6 0 1 | 3.9835 | 22.30 | 2 | 23.6 | 0.2 | 18.2 | 2.3 |
| 5 1 −1 | 3.9757 | 22.34 | 4 | 152.2 | 13.3 | 15.8 | 3.4 |
| 8 0 −1 | 3.7756 | 23.54 | 2 | 100.8 | 2.6 | 27.1 | 4.5 |
| 5 1 1 | 3.6246 | 24.54 | 4 | 219.5 | 22.7 | 25.5 | 7.4 |
| 7 1 −1 | 3.4872 | 25.52 | 4 | 122.1 | 6.5 | 23.3 | 5.8 |
| 10 0 0 | 3.3384 | 26.68 | 2 | 651.2 | 83.6 | 106.4 | 55.2 |
| 2 0 −2 | 3.3247 | 26.79 | 2 | 549.0 | 58.9 | 87.6 | 37.1 |
| 0 0 2 | 3.2965 | 27.03 | 2 | 406.3 | 31.7 | 73.6 | 25.7 |
| 9 1 0 | 3.2119 | 27.75 | 4 | 102.2 | 3.8 | 0.8 | 0.0 |
| 0 2 0 | 3.2104 | 27.77 | 2 | 742.9 | 100.0 | 113.7 | 58.4 |
| 10 0 −1 | 3.1642 | 28.18 | 2 | 128.6 | 2.9 | 47.6 | 9.9 |
| 7 1 1 | 3.1587 | 28.23 | 4 | 112.7 | 4.4 | 7.7 | 0.5 |
| 2 2 0 | 3.1527 | 28.28 | 4 | 17.6 | 0.1 | 19.5 | 3.3 |
| 2 0 2 | 3.1505 | 28.30 | 2 | 226.9 | 9.0 | 48.7 | 10.3 |
| 9 1 −1 | 3.0376 | 29.38 | 4 | 139.7 | 6.3 | 7.1 | 0.4 |
| 4 2 0 | 2.9964 | 29.79 | 4 | 14.4 | 0.1 | 25.1 | 5.0 |
| 3 1 −2 | 2.9280 | 30.51 | 4 | 4.7 | 0.0 | 21.2 | 3.4 |
| 4 0 2 | 2.9278 | 30.51 | 2 | 138.9 | 2.9 | 43.5 | 7.2 |
| 0 2 1 | 2.8864 | 30.96 | 4 | 31.2 | 0.3 | 25.6 | 4.8 |
| 2 2 −1 | 2.8743 | 31.09 | 4 | 32.0 | 0.3 | 34.1 | 8.5 |
| 5 1 −2 | 2.8188 | 31.72 | 4 | 41.6 | 0.5 | 20.4 | 2.9 |
| 2 2 1 | 2.8151 | 31.76 | 4 | 21.3 | 0.1 | 19.5 | 2.7 |
| 8 0 −2 | 2.7855 | 32.11 | 2 | 155.8 | 3.2 | 4.7 | 0.1 |
| 12 0 0 | 2.7820 | 32.15 | 2 | 111.1 | 1.6 | 34.2 | 4.0 |
| 4 2 −1 | 2.7816 | 32.15 | 4 | 23.2 | 0.1 | 35.6 | 8.7 |
| 6 2 0 | 2.7807 | 32.16 | 4 | 1.5 | 0.0 | 29.3 | 5.9 |
| 11 1 0 | 2.7438 | 32.61 | 4 | 138.9 | 5.0 | 0.3 | 0.0 |
| 12 0 −1 | 2.7038 | 33.11 | 2 | 110.5 | 1.5 | 54.1 | 9.5 |
| 4 2 1 | 2.6772 | 33.44 | 4 | 30.4 | 0.2 | 16.0 | 1.6 |
| 6 0 2 | 2.6751 | 33.47 | 2 | 78.8 | 0.8 | 41.7 | 5.5 |
| 11 1 −1 | 2.6566 | 33.71 | 4 | 118.6 | 3.4 | 2.3 | 0.0 |
| 6 2 −1 | 2.6296 | 34.07 | 4 | 11.4 | 0.0 | 26.8 | 4.4 |
| 8 2 0 | 2.5445 | 35.24 | 4 | 50.2 | 0.5 | 25.9 | 3.9 |
| 10 0 −2 | 2.5315 | 35.43 | 2 | 344.9 | 12.7 | 26.2 | 2.0 |
| 6 2 1 | 2.4997 | 35.90 | 4 | 42.6 | 0.4 | 19.2 | 2.1 |
| 9 1 −2 | 2.4557 | 36.56 | 4 | 102.4 | 2.1 | 9.3 | 0.5 |
| 8 0 2 | 2.4253 | 37.04 | 2 | 487.4 | 23.1 | 114.4 | 34.6 |
| 14 0 0 | 2.3846 | 37.69 | 2 | 99.5 | 0.9 | 37.8 | 3.7 |
| 13 1 0 | 2.3844 | 37.70 | 4 | 4.6 | 0.0 | 19.3 | 1.9 |
| 7 1 2 | 2.3687 | 37.96 | 4 | 149.4 | 4.1 | 20.8 | 2.2 |
| 14 0 −1 | 2.3513 | 38.25 | 2 | 79.6 | 0.6 | 39.9 | 4.0 |
| 10 2 0 | 2.3140 | 38.89 | 4 | 608.8 | 64.7 | 143.8 | 100.0 |
| 2 2 −2 | 2.3095 | 38.97 | 4 | 515.3 | 46.1 | 125.0 | 75.2 |
| 8 2 1 | 2.3080 | 38.99 | 4 | 5.1 | 0.0 | 29.2 | 4.1 |
| 0 2 2 | 2.3000 | 39.14 | 4 | 351.2 | 21.2 | 36.1 | 6.2 |
| 12 0 −2 | 2.2918 | 39.28 | 2 | 489.4 | 20.5 | 121.4 | 35.0 |
| 4 2 −2 | 2.2756 | 39.57 | 4 | 97.2 | 1.6 | 38.0 | 6.8 |
| 10 2 −1 | 2.2536 | 39.97 | 4 | 98.6 | 1.6 | 10.1 | 0.5 |
| 2 2 2 | 2.2486 | 40.07 | 4 | 188.6 | 5.8 | 11.3 | 0.6 |
| 6 2 −2 | 2.2037 | 40.92 | 4 | 102.7 | 1.6 | 28.9 | 3.7 |
| 4 0 −3 | 2.2034 | 40.93 | 2 | 48.0 | 0.2 | 42.9 | 4.1 |
| 10 0 2 | 2.1955 | 41.08 | 2 | 344.8 | 9.2 | 49.7 | 5.4 |
| 4 2 2 | 2.1633 | 41.72 | 4 | 108.9 | 1.8 | 6.1 | 0.2 |
| 6 0 −3 | 2.1506 | 41.98 | 2 | 75.3 | 0.4 | 56.8 | 6.8 |
| 14 0 1 | 2.1474 | 42.04 | 2 | 144.3 | 1.5 | 28.3 | 1.7 |
| 10 2 1 | 2.1195 | 42.62 | 4 | 44.7 | 0.3 | 27.1 | 3.0 |
| 8 2 −2 | 2.1040 | 42.95 | 4 | 160.1 | 3.6 | 32.7 | 4.3 |
| 16 0 0 | 2.0865 | 43.33 | 2 | 65.1 | 0.3 | 37.2 | 2.8 |
| 15 1 −1 | 2.0857 | 43.35 | 4 | 148.0 | 3.0 | 10.0 | 0.4 |
| 8 0 −3 | 2.0689 | 43.72 | 2 | 75.3 | 0.4 | 52.8 | 5.5 |
| 7 1 −3 | 2.0069 | 45.14 | 4 | 225.1 | 6.3 | 9.6 | 0.3 |
| 3 1 3 | 1.9962 | 45.40 | 4 | 168.7 | 3.5 | 23.2 | 2.0 |
| 12 0 2 | 1.9918 | 45.50 | 2 | 157.8 | 1.5 | 22.3 | 0.9 |
| 10 2 −2 | 1.9878 | 45.60 | 4 | 334.9 | 13.7 | 63.6 | 14.8 |
| 11 1 2 | 1.9876 | 45.60 | 4 | 88.6 | 1.0 | 29.3 | 3.1 |
| 5 3 −1 | 1.9714 | 46.00 | 4 | 131.8 | 2.1 | 15.8 | 0.9 |
| 10 0 −3 | 1.9679 | 46.09 | 2 | 23.3 | 0.0 | 33.2 | 2.0 |
| 8 2 2 | 1.9352 | 46.91 | 4 | 434.5 | 21.6 | 77.0 | 20.6 |
| 15 1 1 | 1.9301 | 47.04 | 4 | 172.8 | 3.4 | 32.4 | 3.6 |
| 9 1 −3 | 1.9271 | 47.12 | 4 | 51.7 | 0.3 | 27.2 | 2.6 |
| 5 3 1 | 1.9239 | 47.20 | 4 | 187.7 | 4.0 | 25.5 | 2.2 |
| 16 0 1 | 1.9129 | 47.49 | 2 | 183.0 | 1.9 | 38.9 | 2.6 |
| 7 3 −1 | 1.9025 | 47.77 | 4 | 103.8 | 1.2 | 23.3 | 1.8 |
| 15 1 −2 | 1.8911 | 48.07 | 4 | 8.1 | 0.0 | 23.8 | 1.9 |
| 17 1 0 | 1.8779 | 48.43 | 4 | 74.0 | 0.6 | 24.7 | 2.0 |
| 17 1 −1 | 1.8741 | 48.54 | 4 | 70.8 | 0.5 | 24.2 | 1.9 |
| 12 2 −2 | 1.8653 | 48.78 | 4 | 439.9 | 20.3 | 83.9 | 22.9 |
| 0 2 3 | 1.8135 | 50.27 | 4 | 40.0 | 0.2 | 31.0 | 3.0 |
| 10 2 2 | 1.8123 | 50.31 | 4 | 336.8 | 11.1 | 87.2 | 23.5 |
| 2 2 3 | 1.7807 | 51.26 | 4 | 40.4 | 0.2 | 43.7 | 5.7 |
| 4 2 3 | 1.7307 | 52.86 | 4 | 39.1 | 0.1 | 40.9 | 4.8 |
| 18 0 1 | 1.7230 | 53.11 | 2 | 95.0 | 0.4 | 47.8 | 3.2 |
| 12 2 2 | 1.6925 | 54.15 | 4 | 162.0 | 2.2 | 59.8 | 9.8 |
| 20 0 0 | 1.6692 | 54.97 | 2 | 477.8 | 9.1 | 121.1 | 19.6 |
| 6 2 3 | 1.6678 | 55.01 | 4 | 69.6 | 0.4 | 25.3 | 1.7 |
| 2 0 −4 | 1.6635 | 55.17 | 2 | 541.2 | 11.6 | 71.7 | 6.8 |
| 4 0 −4 | 1.6623 | 55.21 | 2 | 168.6 | 1.1 | 77.8 | 8.0 |
| 16 2 1 | 1.6433 | 55.91 | 4 | 158.3 | 1.9 | 1.4 | 0.0 |
| 16 2 −2 | 1.6273 | 56.50 | 4 | 3.9 | 0.0 | 23.7 | 1.4 |
| 12 2 −3 | 1.6075 | 57.27 | 4 | 59.2 | 0.3 | 33.8 | 2.9 |
| 18 2 −1 | 1.6062 | 57.32 | 4 | 151.9 | 1.7 | 42.5 | 4.5 |
| 0 4 0 | 1.6052 | 57.35 | 2 | 603.1 | 13.2 | 151.1 | 28.6 |
| 1 1 −4 | 1.6052 | 57.35 | 4 | 51.1 | 0.2 | 30.9 | 2.4 |
| 5 1 −4 | 1.6032 | 57.43 | 4 | 54.7 | 0.2 | 24.6 | 1.5 |
| 19 1 −2 | 1.5985 | 57.62 | 4 | 98.1 | 0.7 | 29.6 | 2.2 |
| 20 0 −2 | 1.5821 | 58.27 | 2 | 236.7 | 2.0 | 64.9 | 5.1 |
| 7 1 −4 | 1.5805 | 58.34 | 4 | 6.1 | 0.0 | 28.5 | 2.0 |
| 14 2 2 | 1.5794 | 58.38 | 4 | 69.2 | 0.3 | 51.0 | 6.3 |
| 17 1 −3 | 1.5338 | 60.29 | 4 | 188.9 | 2.3 | 0.3 | 0.0 |
| 14 2 −3 | 1.5322 | 60.36 | 4 | 118.1 | 0.9 | 58.0 | 7.8 |
| 18 0 2 | 1.5268 | 60.60 | 2 | 292.9 | 2.8 | 58.9 | 4.0 |
| 13 1 3 | 1.5196 | 60.92 | 4 | 149.8 | 1.4 | 36.8 | 3.1 |
| 12 0 −4 | 1.5152 | 61.11 | 2 | 456.2 | 6.5 | 100.2 | 11.4 |
| 7 3 −3 | 1.5036 | 61.64 | 4 | 199.7 | 2.5 | 9.6 | 0.2 |
| 11 3 2 | 1.4954 | 62.01 | 4 | 78.6 | 0.4 | 29.3 | 1.9 |
| 20 2 −1 | 1.4854 | 62.48 | 4 | 184.6 | 2.0 | 68.8 | 10.4 |
| 20 2 0 | 1.4810 | 62.68 | 4 | 441.7 | 11.6 | 83.7 | 15.3 |
| 8 4 −1 | 1.4773 | 62.86 | 4 | 73.0 | 0.3 | 27.1 | 1.6 |
| 2 2 −4 | 1.4770 | 62.87 | 4 | 525.4 | 16.3 | 109.2 | 25.9 |
| 4 2 −4 | 1.4762 | 62.91 | 4 | 148.5 | 1.3 | 40.3 | 3.5 |
| 16 2 2 | 1.4746 | 62.98 | 4 | 32.3 | 0.1 | 34.3 | 2.5 |
| 15 3 1 | 1.4705 | 63.18 | 4 | 154.5 | 1.4 | 32.4 | 2.3 |
| 9 3 −3 | 1.4691 | 63.25 | 4 | 45.5 | 0.1 | 27.2 | 1.6 |
| 0 2 4 | 1.4663 | 63.38 | 4 | 131.8 | 1.0 | 31.5 | 2.1 |
| 8 0 4 | 1.4639 | 63.50 | 2 | 468.9 | 6.4 | 119.7 | 15.4 |
| 22 0 −2 | 1.4590 | 63.73 | 2 | 401.9 | 4.6 | 63.9 | 4.4 |
| 14 0 −4 | 1.4556 | 63.90 | 2 | 218.5 | 1.4 | 40.2 | 1.7 |
| 16 2 −3 | 1.4554 | 63.91 | 4 | 170.7 | 1.7 | 61.6 | 8.1 |
| 10 4 0 | 1.4467 | 64.34 | 4 | 494.1 | 13.7 | 106.4 | 23.8 |
| 2 4 −2 | 1.4455 | 64.40 | 4 | 414.5 | 9.6 | 87.6 | 16.1 |
| 0 4 2 | 1.4432 | 64.52 | 4 | 306.5 | 5.2 | 73.6 | 11.3 |
| 8 2 −4 | 1.4413 | 64.61 | 4 | 42.7 | 0.1 | 29.7 | 1.8 |
| 19 1 −3 | 1.4404 | 64.66 | 4 | 37.0 | 0.1 | 30.1 | 1.9 |
| 10 4 −1 | 1.4315 | 65.11 | 4 | 94.6 | 0.5 | 47.6 | 4.7 |
| 2 4 2 | 1.4303 | 65.17 | 4 | 169.9 | 1.6 | 48.7 | 4.9 |
| 20 2 −2 | 1.4191 | 65.75 | 4 | 214.9 | 2.5 | 27.4 | 1.5 |
| 20 0 2 | 1.4109 | 66.18 | 2 | 333.4 | 2.9 | 94.2 | 9.0 |
| 4 4 2 | 1.4075 | 66.36 | 4 | 102.2 | 0.5 | 43.5 | 3.8 |
| 10 0 4 | 1.4014 | 66.69 | 2 | 71.9 | 0.1 | 41.4 | 1.7 |
| 9 1 4 | 1.3985 | 66.84 | 4 | 163.5 | 1.4 | 48.1 | 4.6 |
| 12 4 0 | 1.3904 | 67.29 | 4 | 82.7 | 0.3 | 34.2 | 2.3 |
| 12 4 −1 | 1.3803 | 67.85 | 4 | 82.3 | 0.3 | 54.1 | 5.7 |
| 18 2 −3 | 1.3796 | 67.88 | 4 | 161.8 | 1.3 | 50.5 | 5.0 |
| 18 2 2 | 1.3788 | 67.93 | 4 | 290.9 | 4.2 | 96.3 | 18.1 |
| 22 2 −1 | 1.3788 | 67.93 | 4 | 131.5 | 0.9 | 61.4 | 7.3 |
| 6 4 2 | 1.3764 | 68.06 | 4 | 55.9 | 0.2 | 41.7 | 3.4 |
| 6 2 4 | 1.3759 | 68.09 | 4 | 164.6 | 1.4 | 66.4 | 8.6 |
| 22 2 0 | 1.3719 | 68.32 | 4 | 108.9 | 0.6 | 50.9 | 5.0 |
| 12 2 −4 | 1.3702 | 68.41 | 4 | 425.2 | 8.9 | 62.8 | 7.6 |
| 10 4 −2 | 1.3556 | 69.25 | 4 | 273.1 | 3.6 | 26.2 | 1.3 |

### Limits

Texture, absorption, anomalous scattering and diffuse scattering are left out. No thermal factors or expansion could be calculated for S3, since too many of its interpolated phonons in the learned potential are imaginary. The neutron pattern is the nuclei's alone, with no magnetic lines.

## Optical properties of Ba5VSe4N2 in polymorph S3

It is one ordered structure, in space group C2/m.

#### Set-up

The cell has 24 atoms, and these vectors in Å, which fix the axes x, y and z and all fractional coordinates: a₁ = (0.0000, 6.4209, 0.0000); a₂ = (-0.9498, 0.0000, 6.5920); a₃ = (16.8614, -3.2104, 0.0201). The ground state is that of r²SCAN+rVV10 in VASP, at 600 eV on a 4×4×2 mesh, with 194 valence electrons. A Hubbard U − J of 1.8 eV on the d shell of V is added, as calculated in VASP for this composition, chosen within the range tried to match HSE06's moment, and the structure is kept as it was relaxed, without a U and with the relaxation's own spins. The spins are in the lowest collinear order that was found for a cell of 24 atoms, with all parallel.

```
       N       E                     dE             d eps       ncg     rms          rms(c)
DAV:   1     0.287336740538E+04    0.28734E+04   -0.78122E+04  8536   0.172E+03
DAV:   2     0.178395803216E+03   -0.26950E+04   -0.26318E+04 15256   0.888E+02
DAV:   3    -0.471956018325E+03   -0.65035E+03   -0.61220E+03 16096   0.449E+02
DAV:   4    -0.573170199833E+03   -0.10121E+03   -0.98978E+02 16320   0.195E+02
DAV:   5    -0.581749079142E+03   -0.85789E+01   -0.84503E+01 16176   0.723E+01
DAV:   6    -0.582689734420E+03   -0.94066E+00   -0.92538E+00 16016   0.173E+01    0.384E+01
DAV:   7    -0.499367452972E+03    0.83322E+02   -0.71426E+01 14720   0.521E+01    0.181E+01
DAV:   8    -0.498035886562E+03    0.13316E+01   -0.29655E+01 15520   0.251E+01    0.156E+01
DAV:   9    -0.497707644309E+03    0.32824E+00   -0.50396E+00 15272   0.213E+01    0.116E+01
DAV:  10    -0.497271374483E+03    0.43627E+00   -0.70353E+00 14264   0.982E+00    0.426E+00
DAV:  11    -0.497486604472E+03   -0.21523E+00   -0.17134E+00 14760   0.992E+00    0.362E+00
DAV:  12    -0.497398414552E+03    0.88190E-01   -0.57148E-01 15624   0.558E+00    0.135E+00
DAV:  13    -0.497409007785E+03   -0.10593E-01   -0.94016E-02 14384   0.165E+00    0.689E-01
DAV:  14    -0.497406546551E+03    0.24612E-02   -0.45284E-02 15552   0.147E+00    0.387E-01
DAV:  15    -0.497405713204E+03    0.83335E-03   -0.16031E-02 14864   0.772E-01    0.287E-01
DAV:  16    -0.497405742679E+03   -0.29475E-04   -0.12828E-02 15904   0.887E-01    0.203E-01
DAV:  17    -0.497405318777E+03    0.42390E-03   -0.19464E-03 14864   0.281E-01    0.199E-01
DAV:  18    -0.497404820853E+03    0.49792E-03   -0.22672E-03 14144   0.250E-01    0.903E-02
DAV:  19    -0.497404566204E+03    0.25465E-03   -0.11473E-03 14160   0.218E-01    0.565E-02
DAV:  20    -0.497404585896E+03   -0.19692E-04   -0.71992E-04 13880   0.102E-01    0.366E-02
DAV:  21    -0.497404579188E+03    0.67088E-05   -0.10408E-04 12336   0.587E-02    0.280E-02
DAV:  22    -0.497404558871E+03    0.20316E-04   -0.55971E-05 10640   0.578E-02    0.218E-02
DAV:  23    -0.497404560069E+03   -0.11979E-05   -0.53104E-05 10312   0.500E-02
   1 F= -.49740456E+03 E0= -.49740456E+03  d E =-.462031E-11  mag=     2.0000
```

Its density was then held while many empty bands were found on other meshes. ε₂ is the sum of the squared dipoles of all the vertical transitions at each energy, broadened by Gaussians of 0.1 eV, since tetrahedra need too much memory in so large a cell. This treats electrons and holes as independent, so it has no excitons, no local fields and no transitions that need a phonon. These are the optical run's main settings.

```
ENCUT = 600
NBANDS = 304
ISMEAR = 0
SIGMA = 0.1
ISPIN = 2
LDAU = True
LDAUL = -1 2 -1 -1
LDAUU = 0.0 1.8 0.0 0.0
METAGGA = R2SCAN
LUSE_VDW = True
BPARAM = 11.95
CPARAM = 0.0093
ICHARG = 11
LOPTICS = True
OMEGAMAX = 120
NEDOS = 12001
CSHIFT = 1e-06
```

#### Convergence

Both meshes are moved off Γ by half a step, along each axis that has more than one point. A point that lies right on a light band's edge gives that edge too much weight, and here the edge is at Γ.

On the 4×4×1 mesh VASP's real part begins with the static tensor:

```
  frequency dependent      REAL DIELECTRIC FUNCTION (independent particle, no local field effects) density-density
     E(ev)        X           Y           Z
    0.000000    5.984665    6.525897    5.834931
```

On the 5×5×2 mesh VASP's real part begins with the static tensor:

```
  frequency dependent      REAL DIELECTRIC FUNCTION (independent particle, no local field effects) density-density
     E(ev)        X           Y           Z
    0.000000    5.943861    6.512523    5.866885
```

| Mesh | Distinct points | Bands | Complete to (eV) | Least direct gap (eV) | ε₁(0) along x | Along y | Along z | Mean |
| --- | --- | --- | --- | --- | --- | --- | --- | --- |
| 4×4×1 | 8 | 304 | 15.62 | 0.785 | 5.984 | 6.524 | 5.834 | 6.114 |
| 5×5×2 | 23 | 304 | 15.65 | 0.715 | 5.941 | 6.508 | 5.863 | 6.104 |

A run is complete up to its top band's lowest level, measured from the valence top. VASP rounds the number of bands up to suit its processors, so two meshes can have unlike numbers. The finer mesh is the one used from here on. As a check, the static limit was also summed directly from the dipoles at the mesh's points, as ε = 1 + (8π e²/V) Σ w r²/ΔE, where r² is the squared dipole as a mean over x, y and z, with e² = 14.400 eV Å, V = 713.80 Å³ and w each point's weight with its spins. That gives 6.104, against 6.108 from VASP. Up to 13 eV, where both runs are complete, this sum is 5.587 on the coarser mesh and 5.579 on the finer. The table shows how this sum and the oscillator strengths build up with the transitions' energy.

| Up to (eV) | ε₁(0) so far | Electrons' worth of strength |
| --- | --- | --- |
| 1 | 1.128 | 0.05 |
| 2 | 1.697 | 0.78 |
| 3 | 1.995 | 1.82 |
| 4 | 2.585 | 5.61 |
| 5 | 3.247 | 12.57 |
| 6 | 3.922 | 23.19 |
| 7 | 4.576 | 37.46 |
| 8 | 5.044 | 50.91 |
| 10 | 5.415 | 65.95 |
| 12 | 5.542 | 73.58 |
| 14 | 5.626 | 81.06 |
| 16 | 5.761 | 96.93 |
| 18 | 5.902 | 118.02 |
| 20 | 6.024 | 140.50 |
| 22 | 6.066 | 150.03 |
| 24 | 6.083 | 154.56 |
| 26 | 6.092 | 157.40 |
| 28 | 6.097 | 159.25 |
| 30 | 6.099 | 160.12 |
| all | 6.104 | 165.56 |

A complete set of bands would give about the cell's 194 electrons, so 28 are missing, all in transitions above 15.65 eV. One electron's strength at the energy ΔE adds (4π e² ħ²/mV)/ΔE² = 1.93 eV²/ΔE² to the static permittivity. So the permittivity here is too low, by at most 28 × 1.93/15.65² = 0.22, and by less as far as those transitions lie higher.

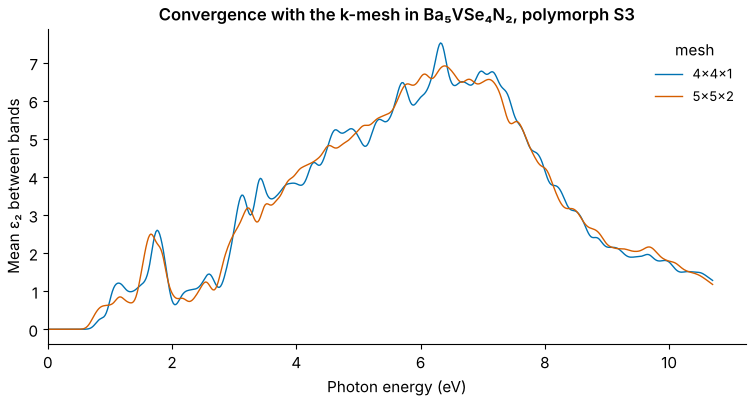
The mean ε₂ of transitions between bands on each k-mesh, as calculated, with no shift and no further smoothing.

#### The gap

The band edges were sought on the finer mesh and in a further run at the held density, at Γ and at the points where the band edges lay without a U. These are VASP's levels in eV round the gap, where the edges and the least direct gap lie.

```
 spin component 1
 k-point     2 :       0.3000    0.1000    0.2500
  band No.  band energies     occupation
     97       4.5003      1.00000
     98       4.6520      0.99999
     99       5.5062      0.00000
    100       5.9557      0.00000
 spin component 2
 k-point     3 :       0.0000    0.0000    0.0000
  band No.  band energies     occupation
     95       2.9570      1.00000
     96       3.0893      1.00000
     97       5.1527      0.00000
     98       5.2581      0.00000
 spin component 1
 k-point     3 :       0.0000    0.0000    0.0000
  band No.  band energies     occupation
     97       4.4729      1.00000
     98       4.4780      1.00000
     99       5.1845      0.00000
    100       5.2561      0.00000
```

So r²SCAN+rVV10+U has the valence top at (0.3, 0.1, 0.25), spin 1 and the conduction bottom at Γ, spin 2, and its gap is 5.1527 − 4.6520 = 0.501 eV. The least direct gap is 0.707 eV, at Γ, spin 1.

A semilocal functional tends to make gaps too narrow, so the levels were calculated again in the hybrid HSE06, with no U. A gap needs fewer k-points than a spectrum does. It was run at 500 eV on a 2×2×1 mesh, with the points where the band edges lay without a U added at no weight where the mesh lacks them. r²SCAN+U was run first with the same settings and no rVV10, to give the starting orbitals and a gap to compare with.

```
 spin component 1
 k-point     1 :       0.0000    0.0000    0.0000
  band No.  band energies     occupation
     97       4.5022      1.00000
     98       4.5164      1.00000
     99       5.2502      0.00000
    100       5.3244      0.00000
 k-point     2 :       0.5000    0.0000    0.0000
  band No.  band energies     occupation
     97       4.6546      1.00000
     98       4.6574      1.00000
     99       5.8176      0.00000
    100       6.1078      0.00000
 k-point     3 :       0.0000    0.5000    0.0000
  band No.  band energies     occupation
     97       4.3062      1.00000
     98       4.3171      1.00000
     99       5.7026      0.00000
    100       5.8156      0.00000
 k-point     4 :       0.5000    0.5000    0.0000
  band No.  band energies     occupation
     97       4.6494      1.00000
     98       4.6500      1.00000
     99       6.3054      0.00000
    100       6.3060      0.00000
 k-point     5 :       0.4947    0.5000   -0.7474
  band No.  band energies     occupation
     97       4.6485      1.00000
     98       4.6506      1.00000
     99       6.3050      0.00000
    100       6.3067      0.00000
 spin component 2
 k-point     1 :       0.0000    0.0000    0.0000
  band No.  band energies     occupation
     95       2.9896      1.00000
     96       3.1402      1.00000
     97       5.2235      0.00000
     98       5.3316      0.00000
 k-point     2 :       0.5000    0.0000    0.0000
  band No.  band energies     occupation
     95       2.9513      1.00000
     96       2.9780      1.00000
     97       5.8521      0.00000
     98       6.1085      0.00000
 k-point     3 :       0.0000    0.5000    0.0000
  band No.  band energies     occupation
     95       2.9813      1.00000
     96       3.2342      1.00000
     97       5.8529      0.00000
     98       6.0151      0.00000
 k-point     4 :       0.5000    0.5000    0.0000
  band No.  band energies     occupation
     95       2.8280      1.00000
     96       2.8446      1.00000
     97       6.5536      0.00000
     98       6.5712      0.00000
 k-point     5 :       0.4947    0.5000   -0.7474
  band No.  band energies     occupation
     95       2.8283      1.00000
     96       2.8440      1.00000
     97       6.5595      0.00000
     98       6.5648      0.00000
```

Its gap is 5.2235 − 4.6574 = 0.566 eV, and its least direct gap among these few points 0.734 eV. The hybrid then took these settings and cycles.

```
ENCUT = 500
NBANDS = 128
ISPIN = 2
GGA = PE
LHFCALC = True
HFSCREEN = 0.20787
PRECFOCK = Fast
```

```
       N       E                     dE             d eps       ncg     rms          rms(c)
DAV:   1    -0.180875129745E+03   -0.18088E+03   -0.79334E+00  3536   0.134E+01    0.379E+00
DAV:   2    -0.180942467584E+03   -0.67338E-01   -0.45369E-01  4704   0.360E+00    0.316E+00
DAV:   3    -0.180937111727E+03    0.53559E-02   -0.45352E-02  4544   0.874E-01    0.238E+00
DAV:   4    -0.180936325559E+03    0.78617E-03   -0.14917E-02  4480   0.457E-01    0.179E+00
DAV:   5    -0.180936379407E+03   -0.53848E-04   -0.37607E-03  3600   0.277E-01    0.134E+00
DAV:   6    -0.180936399159E+03   -0.19752E-04   -0.78535E-04  2384   0.222E-01    0.100E+00
DAV:   7    -0.180936470947E+03   -0.71788E-04   -0.96379E-04  2576   0.238E-01
   1 F= -.18093647E+03 E0= -.18093647E+03  d E =-.774593E-30  mag=     2.0000
```

These are its levels at every point that was run.

```
 spin component 1
 k-point     1 :       0.0000    0.0000    0.0000
  band No.  band energies     occupation
     97       4.1528      1.00000
     98       4.1754      1.00000
     99       5.3681      0.00000
    100       5.4301      0.00000
 k-point     2 :       0.5000    0.0000    0.0000
  band No.  band energies     occupation
     97       4.3286      1.00000
     98       4.3299      1.00000
     99       5.9627      0.00000
    100       6.2989      0.00000
 k-point     3 :       0.0000    0.5000    0.0000
  band No.  band energies     occupation
     97       3.8790      1.00000
     98       3.9784      1.00000
     99       5.9007      0.00000
    100       5.9508      0.00000
 k-point     4 :       0.5000    0.5000    0.0000
  band No.  band energies     occupation
     97       4.3170      1.00000
     98       4.3175      1.00000
     99       6.5382      0.00000
    100       6.5424      0.00000
 k-point     5 :       0.4947    0.5000   -0.7474
  band No.  band energies     occupation
     97       4.3168      1.00000
     98       4.3170      1.00000
     99       6.5394      0.00000
    100       6.5416      0.00000
 spin component 2
 k-point     1 :       0.0000    0.0000    0.0000
  band No.  band energies     occupation
     95       2.5735      1.00000
     96       2.7456      1.00000
     97       5.3503      0.00000
     98       5.4470      0.00000
 k-point     2 :       0.5000    0.0000    0.0000
  band No.  band energies     occupation
     95       2.4746      1.00000
     96       2.5076      1.00000
     97       6.0013      0.00000
     98       6.2867      0.00000
 k-point     3 :       0.0000    0.5000    0.0000
  band No.  band energies     occupation
     95       2.5762      1.00000
     96       2.8014      1.00000
     97       5.9923      0.00000
     98       6.1883      0.00000
 k-point     4 :       0.5000    0.5000    0.0000
  band No.  band energies     occupation
     95       2.2983      1.00000
     96       2.3189      1.00000
     97       6.7814      0.00000
     98       6.8069      0.00000
 k-point     5 :       0.4947    0.5000   -0.7474
  band No.  band energies     occupation
     95       2.2982      1.00000
     96       2.3185      1.00000
     97       6.7921      0.00000
     98       6.7954      0.00000
```

The valence top lies at (0.5, 0, 0) in spin 1 and the conduction bottom at Γ in spin 2, so the gap is 5.3503 − 4.3299 = 1.020 eV. Among these points the least direct gap is 1.193 eV, at Γ. At the same settings the hybrid thus changes the gap by +0.454 eV. Those settings, with no rVV10, a lower cutoff and fewer points, take the gap from r²SCAN+rVV10+U's 0.501 to 0.566 eV, which no error bar here covers. Against the gap of the spectrum's own bands, HSE06's lies 1.0204 − 0.5007 = 0.5197 eV higher. Moving all their empty levels up by that puts their least direct gap at 0.707 + 0.520 = 1.23 eV.

These are the gaps within each spin, from the levels of those two runs.

| Spin | r²SCAN+U (eV) | HSE06 (eV) | Change |
| --- | --- | --- | --- |
| 1 | 0.593 | 1.038 | +0.445 |
| 2 | 1.989 | 2.549 | +0.560 |

For an error bar both were run again on a 1×1×1 mesh. First r²SCAN+U, then HSE06:

```
 spin component 1
 k-point     2 :       0.4947    0.5000   -0.7474
  band No.  band energies     occupation
     97       4.8234      0.98787
     98       4.8329      0.96450
     99       6.2933      0.00000
    100       6.3023      0.00000
 spin component 1
 k-point     1 :       0.0000    0.0000    0.0000
  band No.  band energies     occupation
     97       4.3632      1.00000
     98       4.7090      1.00000
     99       5.2128      0.00000
    100       5.3065      0.00000
```

```
 spin component 1
 k-point     2 :       0.4947    0.5000   -0.7474
  band No.  band energies     occupation
     97       4.7526      0.00000
     98       4.7597      0.00000
     99       6.5096      0.00000
    100       6.5195      0.00000
 spin component 1
 k-point     1 :       0.0000    0.0000    0.0000
  band No.  band energies     occupation
     97       3.9809      1.00000
     98       4.3185      1.00000
     99       5.3674      0.00000
    100       5.4994      0.00000
```

Filled bands are counted from the number of electrons, so the lower half of each point's levels is filled. VASP prints other occupations for some, since it smears them, and points of no weight don't set its Fermi level.

Here the gaps are 5.2128 − 4.8329 = 0.380 eV and 5.3674 − 4.7597 = 0.608 eV, so the hybrid's change is +0.228 eV. HSE06's gaps on the two meshes differ by |1.0204 − 0.6077| = 0.4127 eV.

Heavy atoms' orbitals make up part of the band edges, so r²SCAN+U was also run with spinors and spin–orbit coupling, self-consistently on a 2×2×1 mesh with the points where the band edges lay without a U added, and with the spins along z. Without the coupling it gave edges that are already printed above. These are the edges with it, where each level holds one electron.

```
 k-point     2 :       0.5000    0.0000    0.0000
  band No.  band energies     occupation
    191       3.0959      1.00000
    192       3.1220      1.00000
    193       4.6557      1.00000
    194       4.6573      1.00000
    195       5.8149      0.00000
    196       5.8496      0.00000
    197       6.0985      0.00000
    198       6.1139      0.00000
 k-point     1 :       0.0000    0.0000    0.0000
  band No.  band energies     occupation
    191       3.2023      1.00000
    192       3.2148      1.00000
    193       4.5014      1.00000
    194       4.5195      1.00000
    195       5.2213      0.00000
    196       5.2486      0.00000
    197       5.3212      0.00000
    198       5.3299      0.00000
```

The gap goes from 5.2235 − 4.6574 = 0.566 eV to 5.2213 − 4.6573 = 0.564 eV, a change of -0.002 eV. Added to HSE06's gap, that gives 1.02 eV. The spectrum below leaves the coupling out.

#### Which transitions are allowed

A transition's oscillator strength along an axis is f = ΔE |r|² / (ħ²/2m), with r the dipole between its two states, read from VASP's file WAVEDER. It is added up over degenerate levels, for one spin. ħ²/2m is 3.810 eV Å². Here and below, physical constants are CODATA's. V1 is the highest filled band and C1 the lowest empty one. Here a transition counts as allowed if f reaches 0.05 along some axis, as forbidden if it stays under 0.001, and as weak in between. These are the lowest at the points of the further run, among those from at most the 11 highest filled bands to at most the 7 lowest empty ones, with r²SCAN+rVV10+U's own energies.

At (0.1, 0.1, 0.25):

| ΔE (eV) | Spin | From | To | r² along x, y, z (Å²) | f along x | f along y | f along z | Kind |
| --- | --- | --- | --- | --- | --- | --- | --- | --- |
| 0.715 | 1 | V1 (V d 80%) | C1 (V d 42% and Ba d 36%) | 0.3359, 0.0006, 0.4945 | 0.0630 | 0.0001 | 0.0928 | allowed |
| 0.762 | 1 | V2 (V d 82%) | C1 (V d 42% and Ba d 36%) | 0.0068, 1.3473, 0.0055 | 0.0014 | 0.2695 | 0.0011 | allowed |
| 0.939 | 1 | V1 (V d 80%) | C2 (Ba d 66%, V d 11% and Se d 11%) | 0.0482, 0.0386, 0.0248 | 0.0119 | 0.0095 | 0.0061 | weak |
| 0.986 | 1 | V2 (V d 82%) | C2 (Ba d 66%, V d 11% and Se d 11%) | 0.3264, 0.1337, 0.0143 | 0.0845 | 0.0346 | 0.0037 | allowed |
| 1.087 | 1 | V1 (V d 80%) | C3 (Ba d 52% and V d 25%) | 0.0690, 0.0447, 0.0024 | 0.0197 | 0.0128 | 0.0007 | weak |
| 1.134 | 1 | V2 (V d 82%) | C3 (Ba d 52% and V d 25%) | 0.4226, 0.1966, 0.2148 | 0.1258 | 0.0585 | 0.0640 | allowed |
| 1.153 | 1 | V1 (V d 80%) | C4 (V d 47%, Ba d 22% and N p 10%) | 0.0148, 0.3701, 0.6187 | 0.0045 | 0.1120 | 0.1872 | allowed |
| 1.200 | 1 | V2 (V d 82%) | C4 (V d 47%, Ba d 22% and N p 10%) | 0.0264, 0.1317, 0.0026 | 0.0083 | 0.0415 | 0.0008 | weak |
| 1.213 | 1 | V1 (V d 80%) | C5 (Ba d 70% and Se d 11%) | 0.0250, 0.0176, 0.0091 | 0.0080 | 0.0056 | 0.0029 | weak |
| 1.260 | 1 | V2 (V d 82%) | C5 (Ba d 70% and Se d 11%) | 0.1170, 0.0001, 0.0105 | 0.0387 | 0.0000 | 0.0035 | weak |
| 1.532 | 1 | V1 (V d 80%) | C6 (Ba d 38%, V d 33% and N p 10%) | 0.0526, 0.0069, 0.0576 | 0.0212 | 0.0028 | 0.0232 | weak |
| 1.579 | 1 | V2 (V d 82%) | C6 (Ba d 38%, V d 33% and N p 10%) | 0.3106, 0.1690, 0.0565 | 0.1287 | 0.0700 | 0.0234 | allowed |

At (0.495, 0.5, -0.747):

| ΔE (eV) | Spin | From | To | r² along x, y, z (Å²) | f along x | f along y | f along z | Kind |
| --- | --- | --- | --- | --- | --- | --- | --- | --- |
| 1.651 | 1 | V1 (V d 85%) | C1 (V d 60% and N p 26%) | 0.0000, 2.6706, 0.0000 | 0.0000 | 1.1576 | 0.0000 | allowed |
| 1.654 | 1 | V1 (V d 85%) | C2 (V d 60% and N p 26%) | 0.0665, 0.0000, 0.9647 | 0.0289 | 0.0000 | 0.4187 | allowed |
| 1.654 | 1 | V2 (V d 84%) | C1 (V d 60% and N p 26%) | 0.0607, 0.0000, 0.9278 | 0.0263 | 0.0000 | 0.4027 | allowed |
| 1.656 | 1 | V2 (V d 84%) | C2 (V d 60% and N p 26%) | 0.0000, 2.7073, 0.0000 | 0.0000 | 1.1767 | 0.0000 | allowed |
| 1.994 | 1 | V1 (V d 85%) | C3 (V d 71% and N p 12%) | 0.0000, 0.2898, 0.0000 | 0.0000 | 0.1517 | 0.0000 | allowed |
| 1.997 | 1 | V2 (V d 84%) | C3 (V d 71% and N p 12%) | 0.1222, 0.0000, 0.0608 | 0.0641 | 0.0000 | 0.0319 | allowed |
| 2.002 | 1 | V1 (V d 85%) | C4 (V d 71%, N p 12% and Ba d 10%) | 0.0776, 0.0000, 0.0689 | 0.0408 | 0.0000 | 0.0362 | weak |
| 2.004 | 1 | V2 (V d 84%) | C4 (V d 71%, N p 12% and Ba d 10%) | 0.0000, 0.2860, 0.0000 | 0.0000 | 0.1504 | 0.0000 | allowed |
| 2.512 | 1 | V1 (V d 85%) | C5 (V d 48%, Ba d 21% and N p 15%) | 0.0000, 0.0195, 0.0000 | 0.0000 | 0.0129 | 0.0000 | weak |
| 2.514 | 1 | V2 (V d 84%) | C5 (V d 48%, Ba d 21% and N p 15%) | 0.0112, 0.0000, 0.0929 | 0.0074 | 0.0000 | 0.0613 | allowed |
| 2.529 | 1 | V1 (V d 85%) | C6 (V d 49%, Ba d 20% and N p 16%) | 0.0002, 0.0000, 0.1107 | 0.0001 | 0.0000 | 0.0735 | allowed |
| 2.531 | 1 | V2 (V d 84%) | C6 (V d 49%, Ba d 20% and N p 16%) | 0.0000, 0.0106, 0.0000 | 0.0000 | 0.0070 | 0.0000 | weak |

At Γ:

| ΔE (eV) | Spin | From | To | r² along x, y, z (Å²) | f along x | f along y | f along z | Kind |
| --- | --- | --- | --- | --- | --- | --- | --- | --- |
| 0.707 | 1 | V1 (V d 80% and Se p 12%) | C1 (Ba d 43% and V d 38%) | 0.0000, 0.0000, 0.0000 | 0.0000 | 0.0000 | 0.0000 | forbidden |
| 0.712 | 1 | V2 (V d 81%) | C1 (Ba d 43% and V d 38%) | 0.0000, 0.0000, 0.0000 | 0.0000 | 0.0000 | 0.0000 | forbidden |
| 0.778 | 1 | V1 (V d 80% and Se p 12%) | C2 (Ba d 72%, V d 13% and Se d 12%) | 0.0000, 0.0000, 0.0000 | 0.0000 | 0.0000 | 0.0000 | forbidden |
| 0.783 | 1 | V2 (V d 81%) | C2 (Ba d 72%, V d 13% and Se d 12%) | 0.0000, 0.0000, 0.0000 | 0.0000 | 0.0000 | 0.0000 | forbidden |
| 0.926 | 1 | V1 (V d 80% and Se p 12%) | C3 (V d 42% and Ba d 41%) | 0.0000, 0.0000, 0.0000 | 0.0000 | 0.0000 | 0.0000 | forbidden |
| 0.931 | 1 | V2 (V d 81%) | C3 (V d 42% and Ba d 41%) | 0.0000, 0.0000, 0.0000 | 0.0000 | 0.0000 | 0.0000 | forbidden |
| 1.010 | 1 | V1 (V d 80% and Se p 12%) | C4 (V d 49%, Ba d 20%, N p 13% and Se p 10%) | 0.0000, 1.8560, 0.0000 | 0.0000 | 0.4918 | 0.0000 | allowed |
| 1.015 | 1 | V2 (V d 81%) | C4 (V d 49%, Ba d 20%, N p 13% and Se p 10%) | 0.2340, 0.0000, 1.4128 | 0.0623 | 0.0000 | 0.3763 | allowed |
| 1.125 | 1 | V1 (V d 80% and Se p 12%) | C5 (Ba d 78% and Se d 12%) | 0.0524, 0.0000, 0.0721 | 0.0155 | 0.0000 | 0.0213 | weak |
| 1.130 | 1 | V2 (V d 81%) | C5 (Ba d 78% and Se d 12%) | 0.0000, 0.0001, 0.0000 | 0.0000 | 0.0000 | 0.0000 | forbidden |
| 1.548 | 1 | V1 (V d 80% and Se p 12%) | C6 (V d 49%, Ba d 18% and N p 12%) | 0.0000, 0.0000, 0.0000 | 0.0000 | 0.0000 | 0.0000 | forbidden |
| 1.553 | 1 | V2 (V d 81%) | C6 (V d 49%, Ba d 18% and N p 12%) | 0.0000, 0.0000, 0.0000 | 0.0000 | 0.0000 | 0.0000 | forbidden |

The lowest transition, at Γ, goes from V d 80% and Se p 12% to Ba d 43% and V d 38%. It is forbidden. The lowest allowed one at the points listed lies 0.008 eV higher, at (0.1, 0.1, 0.25).

#### The spectrum

These are rows of VASP's imaginary part, every 0.1 eV and then every 0.5, on the 5×5×2 mesh, from just under the gap, before any shift.

```
  frequency dependent IMAGINARY DIELECTRIC FUNCTION (independent particle, no local field effects) density-density
     E(ev)      X         Y         Z
    0.500000    0.000935    0.000418    0.001189
    0.600000    0.026091    0.029677    0.034705
    0.700000    0.150247    0.311467    0.191242
    0.800000    0.435172    0.595261    0.507403
    0.900000    0.618640    0.605873    0.647860
    1.000000    0.543999    0.820857    0.541073
    1.100000    0.493514    0.904207    0.935771
    1.200000    0.337114    1.017093    1.147282
    1.300000    0.282424    0.847061    0.975416
    1.400000    0.249363    1.122499    0.927691
    1.500000    0.497783    2.402282    1.556027
    1.600000    0.654580    4.012339    2.269741
    1.700000    0.524123    4.700636    2.008768
    1.800000    0.436550    4.842616    1.084982
    1.900000    0.449962    3.252646    0.933958
    2.000000    0.411563    1.540914    0.953209
    2.100000    0.437869    1.169827    0.775862
    2.200000    0.539384    1.259439    0.557717
    2.300000    0.647909    1.014321    0.553993
    2.400000    0.900360    1.112036    0.765945
    2.500000    1.507120    1.061117    1.037970
    2.600000    1.631325    0.920984    0.939001
    2.700000    1.216554    1.238880    0.727624
    2.800000    1.617442    1.969328    1.215933
    2.900000    2.203014    2.119108    2.182827
    3.000000    2.288887    2.697622    2.608322
    3.100000    2.687690    3.188097    2.549277
    3.200000    3.302420    3.226800    2.943476
    3.300000    3.259022    3.184555    2.556438
    3.400000    3.534747    2.707738    2.339688
    3.500000    4.387146    2.625130    2.815746
    3.600000    4.038405    3.227094    2.506734
    3.700000    3.885789    4.015030    2.380465
    3.800000    4.624081    3.698283    2.794557
    3.900000    5.061891    3.539830    3.254655
    4.000000    5.079308    3.756597    3.464968
    4.100000    5.065601    3.996523    3.699009
    4.200000    5.142444    4.047530    3.820963
    4.300000    5.192571    4.189820    3.927300
    4.400000    5.365200    4.048376    4.324694
    4.500000    5.891288    3.784569    4.729742
    4.600000    6.073282    3.654683    4.522719
    4.700000    6.275719    3.703446    4.436194
    4.800000    5.967165    3.851640    4.923511
    4.900000    5.676855    4.042289    5.481898
    5.000000    5.894642    4.069308    5.710754
    5.100000    6.101137    4.074504    5.876740
    5.200000    5.892650    4.308397    5.940651
    5.300000    6.047727    4.624788    5.920062
    5.400000    6.198901    4.844218    5.756329
    5.500000    6.477750    4.906664    5.682737
    5.600000    6.830192    4.791567    6.121351
    5.700000    6.682181    5.488965    6.678147
    5.800000    6.302928    6.233922    6.801136
    5.900000    6.155602    6.460919    6.645494
    6.000000    6.187411    6.839288    6.839449
    6.100000    6.349005    7.183044    6.543627
    6.200000    6.240272    7.188121    6.374504
    6.300000    6.378936    7.266975    6.800543
    6.400000    6.695741    7.604453    6.409543
    6.500000    6.377821    7.882985    6.053262
    6.600000    5.847495    7.808657    5.952233
    6.700000    5.815349    7.611852    6.098341
    6.800000    6.033895    7.552597    6.137298
    6.900000    6.165039    7.228327    5.963419
    7.000000    6.240521    7.111123    6.121893
    7.100000    5.902244    7.162277    6.630874
    7.200000    5.806912    7.010317    6.486532
    7.300000    5.911729    6.466505    5.851461
    7.400000    5.861914    5.609308    5.103433
    7.500000    5.873754    5.546856    4.828432
    7.600000    5.708464    5.503062    4.921567
    7.700000    5.308688    5.121731    4.608906
    7.800000    4.653384    4.918847    4.356942
    7.900000    4.113576    4.994344    3.954951
    8.000000    3.819656    5.199262    3.681778
    8.100000    3.722259    4.740806    3.330844
    8.200000    3.503335    3.919230    3.056740
    8.300000    3.332386    3.459649    2.851463
    8.400000    3.334664    3.269441    2.913820
    8.500000    3.189649    3.163670    2.967887
    8.600000    2.778236    3.247609    2.630733
    8.700000    2.448616    3.192147    2.424471
    8.800000    2.387123    3.013925    2.458039
    8.900000    2.254271    2.793406    2.355760
    9.000000    2.031799    2.429907    2.245128
    9.100000    1.973628    2.291835    2.165755
    9.200000    1.997343    2.333137    2.024173
    9.300000    2.045235    2.224112    2.034728
    9.400000    2.041215    2.054871    2.058055
    9.500000    2.053031    2.111851    1.975622
    9.600000    2.034713    2.365859    1.953660
    9.700000    1.994936    2.477009    1.997949
    9.800000    1.889948    2.142758    2.009158
    9.900000    1.804088    1.865872    1.912197
   10.000000    1.737790    1.822031    1.798616
   10.100000    1.652644    1.836067    1.732284
   10.200000    1.544218    1.678428    1.620274
   10.300000    1.473304    1.579078    1.513525
   10.400000    1.464070    1.591713    1.360641
   10.500000    1.390858    1.572672    1.244971
   10.600000    1.259640    1.476245    1.154791
   10.700000    1.173775    1.275536    1.086763
   11.000000    1.038724    0.976309    0.933634
   11.500000    0.850145    0.660473    0.706585
   12.000000    0.660654    0.524973    0.613889
   12.500000    0.823023    0.595351    0.757158
   13.000000    1.047734    0.726590    0.887499
   13.500000    0.962588    0.754931    1.187658
   14.000000    1.186242    0.985815    1.207288
   14.500000    1.490542    1.358274    1.523477
   15.000000    1.772039    1.639652    1.598531
   15.500000    1.812194    1.670803    1.736937
```

Every transition under 30 eV was moved up by the 0.520 eV that brings the gap to HSE06's, with its dipole kept, and ε₁ was found again. That takes the mean static permittivity from 6.10 to 5.54, with principal values from 5.11 to 5.84.

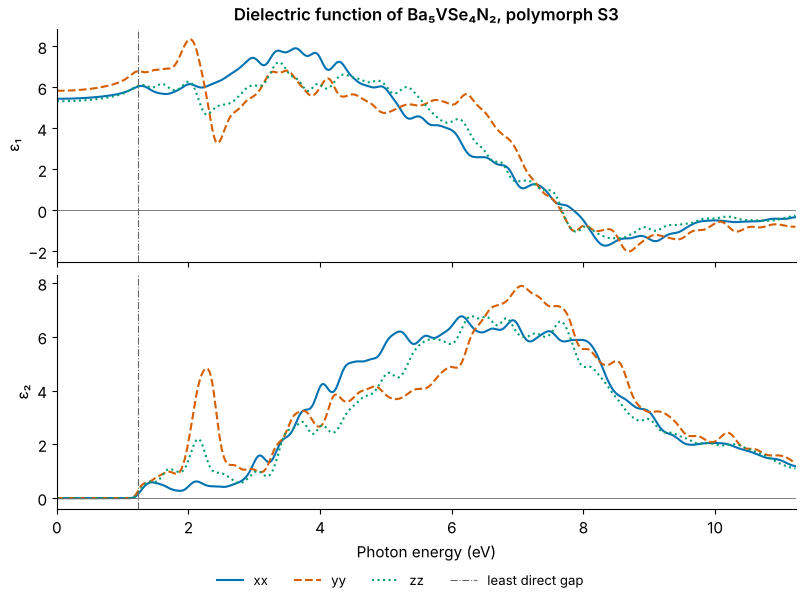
The real (top) and imaginary (bottom) diagonal parts of the dielectric tensor from independent transitions in r²SCAN+rVV10+U, moved up by 0.52 eV to HSE06's gap, smoothed by 0.05 eV.

The table gives the tensor that results, in the axes above, each value as a mean over 0.02 eV. The complex index is n + ik = √ε, the absorption coefficient is α = 4πk/λ, and the reflectance face on is |(√ε − 1)/(√ε + 1)|². In the table n, k and α are those of the mean of the tensor's diagonal, and R is the mean over its three principal polarisations.

| Energy (eV) | ε₁ xx | ε₁ yy | ε₁ zz | ε₁ xz | ε₂ xx | ε₂ yy | ε₂ zz | ε₂ xz | n | k | α (1/µm) | R (%) |
| --- | --- | --- | --- | --- | --- | --- | --- | --- | --- | --- | --- | --- |
| 0.0 | 5.45 | 5.84 | 5.32 | -0.27 | 0.00 | 0.00 | 0.00 | 0.00 | 2.353 | 0.000 | 0.00 | 16.3 |
| 0.3 | 5.47 | 5.87 | 5.35 | -0.27 | 0.00 | 0.00 | 0.00 | 0.00 | 2.358 | 0.000 | 0.00 | 16.3 |
| 0.4 | 5.48 | 5.89 | 5.37 | -0.28 | 0.00 | 0.00 | 0.00 | 0.00 | 2.362 | 0.000 | 0.00 | 16.4 |
| 0.5 | 5.50 | 5.93 | 5.39 | -0.29 | 0.00 | 0.00 | 0.00 | 0.00 | 2.368 | 0.000 | 0.00 | 16.5 |
| 0.6 | 5.53 | 5.97 | 5.43 | -0.29 | 0.00 | 0.00 | 0.00 | 0.00 | 2.375 | 0.000 | 0.00 | 16.6 |
| 0.7 | 5.56 | 6.03 | 5.47 | -0.30 | 0.00 | 0.00 | 0.00 | 0.00 | 2.385 | 0.000 | 0.00 | 16.7 |
| 0.8 | 5.60 | 6.10 | 5.52 | -0.32 | 0.00 | 0.00 | 0.00 | 0.00 | 2.396 | 0.000 | 0.00 | 16.9 |
| 0.9 | 5.66 | 6.19 | 5.59 | -0.34 | 0.00 | 0.00 | 0.00 | 0.00 | 2.411 | 0.000 | 0.00 | 17.1 |
| 1.0 | 5.73 | 6.32 | 5.69 | -0.38 | 0.00 | 0.00 | 0.00 | 0.00 | 2.432 | 0.000 | 0.00 | 17.4 |
| 1.1 | 5.85 | 6.53 | 5.84 | -0.46 | 0.00 | 0.00 | 0.00 | 0.00 | 2.464 | 0.000 | 0.00 | 17.8 |
| 1.2 | 6.01 | 6.82 | 6.04 | -0.55 | 0.00 | 0.00 | 0.00 | 0.00 | 2.508 | 0.000 | 0.00 | 18.4 |
| 1.3 | 6.11 | 6.74 | 6.16 | -0.54 | 0.36 | 0.58 | 0.43 | -0.36 | 2.519 | 0.090 | 1.19 | 18.7 |
| 1.4 | 5.94 | 6.77 | 6.00 | -0.24 | 0.61 | 0.56 | 0.65 | -0.51 | 2.500 | 0.122 | 1.72 | 18.5 |
| 1.5 | 5.75 | 6.87 | 6.01 | -0.03 | 0.57 | 0.78 | 0.56 | -0.26 | 2.495 | 0.127 | 1.93 | 18.4 |
| 1.6 | 5.69 | 6.89 | 6.25 | -0.16 | 0.51 | 0.87 | 0.83 | -0.11 | 2.510 | 0.147 | 2.38 | 18.6 |
| 1.7 | 5.67 | 6.90 | 5.96 | -0.20 | 0.37 | 1.03 | 1.14 | -0.14 | 2.491 | 0.170 | 2.92 | 18.4 |
| 1.8 | 5.81 | 7.05 | 5.84 | -0.24 | 0.29 | 0.87 | 1.01 | -0.09 | 2.501 | 0.145 | 2.64 | 18.5 |
| 1.9 | 5.97 | 7.77 | 6.01 | -0.39 | 0.25 | 1.02 | 0.92 | -0.11 | 2.570 | 0.141 | 2.72 | 19.4 |
| 2.0 | 6.20 | 8.44 | 6.39 | -0.42 | 0.43 | 2.04 | 1.38 | -0.40 | 2.659 | 0.241 | 4.89 | 20.8 |
| 2.1 | 6.09 | 8.19 | 5.99 | -0.12 | 0.66 | 3.63 | 2.18 | -0.48 | 2.631 | 0.410 | 8.73 | 21.2 |
| 2.2 | 5.97 | 6.76 | 4.87 | 0.04 | 0.56 | 4.70 | 2.19 | -0.29 | 2.474 | 0.502 | 11.19 | 20.0 |
| 2.3 | 6.08 | 5.20 | 4.62 | -0.07 | 0.44 | 4.98 | 1.21 | -0.10 | 2.349 | 0.470 | 10.95 | 18.9 |
| 2.4 | 6.22 | 3.13 | 5.04 | -0.20 | 0.44 | 3.75 | 0.93 | -0.19 | 2.224 | 0.384 | 9.34 | 17.5 |
| 2.5 | 6.34 | 3.48 | 5.15 | -0.12 | 0.42 | 1.69 | 0.94 | -0.24 | 2.245 | 0.227 | 5.75 | 15.4 |
| 2.6 | 6.58 | 4.43 | 5.19 | -0.11 | 0.42 | 1.18 | 0.82 | -0.22 | 2.330 | 0.173 | 4.57 | 16.2 |
| 2.7 | 6.77 | 4.82 | 5.34 | -0.06 | 0.53 | 1.28 | 0.61 | -0.20 | 2.382 | 0.170 | 4.64 | 16.9 |
| 2.8 | 7.01 | 5.04 | 5.72 | -0.07 | 0.62 | 1.04 | 0.54 | -0.14 | 2.438 | 0.150 | 4.25 | 17.6 |
| 2.9 | 7.33 | 5.43 | 6.03 | -0.13 | 0.82 | 1.09 | 0.72 | -0.10 | 2.508 | 0.175 | 5.14 | 18.6 |
| 3.0 | 7.52 | 5.57 | 6.14 | -0.19 | 1.37 | 1.07 | 0.99 | -0.19 | 2.542 | 0.225 | 6.85 | 19.2 |
| 3.1 | 7.08 | 5.92 | 6.01 | -0.06 | 1.68 | 0.93 | 1.00 | -0.22 | 2.529 | 0.238 | 7.47 | 19.1 |
| 3.2 | 7.12 | 6.60 | 6.40 | -0.06 | 1.27 | 1.12 | 0.72 | -0.08 | 2.597 | 0.199 | 6.46 | 20.0 |
| 3.3 | 7.78 | 6.82 | 7.09 | -0.17 | 1.49 | 1.87 | 1.08 | -0.04 | 2.703 | 0.274 | 9.17 | 21.6 |
| 3.4 | 7.78 | 6.67 | 7.31 | -0.25 | 2.14 | 2.10 | 1.99 | -0.08 | 2.720 | 0.382 | 13.15 | 22.2 |
| 3.5 | 7.67 | 6.91 | 6.76 | -0.33 | 2.26 | 2.53 | 2.59 | -0.14 | 2.705 | 0.455 | 16.13 | 22.3 |
| 3.6 | 7.96 | 6.52 | 6.48 | -0.35 | 2.57 | 3.15 | 2.54 | -0.28 | 2.692 | 0.511 | 18.65 | 22.5 |
| 3.7 | 7.81 | 6.14 | 6.30 | -0.28 | 3.22 | 3.21 | 2.91 | -0.34 | 2.663 | 0.585 | 21.93 | 22.5 |
| 3.8 | 7.45 | 5.70 | 5.71 | -0.26 | 3.28 | 3.27 | 2.66 | -0.38 | 2.577 | 0.596 | 22.95 | 21.6 |
| 3.9 | 7.74 | 5.55 | 6.08 | -0.22 | 3.42 | 2.79 | 2.26 | -0.43 | 2.599 | 0.543 | 21.46 | 21.4 |
| 4.0 | 7.52 | 5.99 | 6.20 | -0.20 | 4.29 | 2.59 | 2.76 | -0.51 | 2.635 | 0.610 | 24.75 | 22.3 |
| 4.1 | 6.74 | 6.55 | 5.85 | -0.05 | 4.14 | 3.04 | 2.60 | -0.62 | 2.602 | 0.627 | 26.05 | 22.1 |
| 4.2 | 7.03 | 6.15 | 6.19 | 0.13 | 3.84 | 3.95 | 2.36 | -0.52 | 2.622 | 0.645 | 27.46 | 22.6 |
| 4.3 | 7.37 | 5.51 | 6.63 | 0.13 | 4.45 | 3.74 | 2.69 | -0.42 | 2.641 | 0.686 | 29.91 | 23.1 |
| 4.4 | 6.83 | 5.58 | 6.62 | 0.14 | 5.03 | 3.54 | 3.18 | -0.46 | 2.627 | 0.746 | 33.27 | 23.4 |
| 4.5 | 6.48 | 5.70 | 6.47 | 0.31 | 5.05 | 3.71 | 3.42 | -0.44 | 2.612 | 0.777 | 35.44 | 23.5 |
| 4.6 | 6.18 | 5.53 | 6.43 | 0.37 | 5.10 | 3.98 | 3.64 | -0.27 | 2.592 | 0.818 | 38.13 | 23.7 |
| 4.7 | 6.12 | 5.34 | 6.23 | 0.38 | 5.10 | 4.03 | 3.83 | -0.18 | 2.570 | 0.841 | 40.04 | 23.6 |
| 4.8 | 5.96 | 5.18 | 6.29 | 0.35 | 5.18 | 4.16 | 3.86 | 0.01 | 2.559 | 0.860 | 41.86 | 23.7 |
| 4.9 | 6.08 | 4.80 | 6.36 | 0.17 | 5.27 | 4.12 | 4.22 | 0.05 | 2.557 | 0.887 | 44.06 | 23.9 |
| 5.0 | 5.97 | 4.74 | 6.11 | 0.11 | 5.83 | 3.81 | 4.67 | -0.03 | 2.546 | 0.937 | 47.48 | 24.2 |
| 5.1 | 5.49 | 4.86 | 5.63 | 0.15 | 6.07 | 3.68 | 4.62 | -0.02 | 2.500 | 0.959 | 49.57 | 24.0 |
| 5.2 | 5.06 | 5.03 | 5.81 | 0.11 | 6.24 | 3.68 | 4.42 | 0.01 | 2.494 | 0.959 | 50.53 | 24.0 |
| 5.3 | 4.49 | 5.17 | 6.07 | 0.12 | 6.07 | 3.81 | 4.81 | 0.05 | 2.492 | 0.983 | 52.80 | 24.4 |
| 5.4 | 4.49 | 5.17 | 5.90 | 0.02 | 5.67 | 4.02 | 5.39 | 0.14 | 2.491 | 1.009 | 55.23 | 24.6 |
| 5.5 | 4.65 | 5.09 | 5.50 | -0.12 | 5.83 | 4.07 | 5.68 | 0.05 | 2.484 | 1.045 | 58.27 | 24.9 |
| 5.6 | 4.36 | 5.18 | 5.13 | -0.13 | 6.11 | 4.06 | 5.87 | -0.04 | 2.463 | 1.085 | 61.61 | 25.3 |
| 5.7 | 4.12 | 5.38 | 4.78 | -0.05 | 5.92 | 4.24 | 5.93 | -0.10 | 2.442 | 1.098 | 63.46 | 25.4 |
| 5.8 | 4.18 | 5.38 | 4.47 | -0.09 | 6.02 | 4.58 | 5.90 | 0.04 | 2.439 | 1.128 | 66.30 | 25.7 |
| 5.9 | 4.04 | 5.29 | 4.27 | -0.27 | 6.17 | 4.79 | 5.82 | -0.14 | 2.422 | 1.154 | 69.04 | 25.9 |
| 6.0 | 3.94 | 5.12 | 4.31 | -0.11 | 6.38 | 4.92 | 5.68 | -0.33 | 2.415 | 1.172 | 71.29 | 26.0 |
| 6.1 | 3.60 | 5.30 | 4.52 | 0.06 | 6.76 | 4.79 | 6.00 | -0.27 | 2.432 | 1.202 | 74.34 | 26.7 |
| 6.2 | 2.92 | 5.76 | 4.25 | 0.10 | 6.75 | 5.32 | 6.59 | -0.25 | 2.437 | 1.276 | 80.19 | 28.0 |
| 6.3 | 2.61 | 5.50 | 3.58 | 0.29 | 6.37 | 6.12 | 6.83 | -0.12 | 2.390 | 1.348 | 86.06 | 28.6 |
| 6.4 | 2.59 | 5.07 | 3.19 | 0.13 | 6.17 | 6.42 | 6.63 | 0.23 | 2.343 | 1.368 | 88.73 | 28.5 |
| 6.5 | 2.62 | 4.84 | 2.95 | -0.26 | 6.16 | 6.74 | 6.80 | 0.09 | 2.334 | 1.407 | 92.68 | 28.9 |
| 6.6 | 2.46 | 4.35 | 2.38 | -0.17 | 6.34 | 7.13 | 6.62 | -0.19 | 2.283 | 1.467 | 98.11 | 29.6 |
| 6.7 | 2.21 | 3.91 | 2.40 | -0.06 | 6.24 | 7.17 | 6.34 | -0.16 | 2.237 | 1.471 | 99.92 | 29.4 |
| 6.8 | 2.23 | 3.62 | 2.24 | -0.03 | 6.30 | 7.25 | 6.75 | -0.15 | 2.234 | 1.515 | 104.39 | 30.0 |
| 6.9 | 1.91 | 3.41 | 1.48 | -0.03 | 6.66 | 7.53 | 6.55 | -0.09 | 2.185 | 1.583 | 110.70 | 31.1 |
| 7.0 | 1.19 | 2.86 | 1.41 | -0.10 | 6.52 | 7.86 | 6.08 | -0.10 | 2.107 | 1.619 | 114.84 | 31.5 |
| 7.1 | 1.04 | 2.10 | 1.45 | -0.10 | 5.94 | 7.92 | 5.96 | -0.13 | 2.038 | 1.620 | 116.60 | 31.2 |
| 7.2 | 1.27 | 1.63 | 1.46 | -0.12 | 5.79 | 7.61 | 6.07 | -0.14 | 2.012 | 1.613 | 117.68 | 30.9 |
| 7.3 | 1.29 | 1.25 | 1.13 | -0.15 | 5.99 | 7.55 | 6.16 | -0.15 | 1.987 | 1.652 | 122.22 | 31.7 |
| 7.4 | 1.08 | 0.79 | 0.97 | -0.20 | 6.14 | 7.29 | 5.97 | -0.25 | 1.934 | 1.671 | 125.36 | 32.1 |
| 7.5 | 0.66 | 0.67 | 1.01 | -0.16 | 6.26 | 7.09 | 6.06 | -0.31 | 1.911 | 1.694 | 128.74 | 32.6 |
| 7.6 | 0.30 | 0.31 | 0.71 | -0.15 | 5.96 | 7.17 | 6.54 | -0.42 | 1.873 | 1.751 | 134.88 | 33.8 |
| 7.7 | 0.29 | -0.24 | -0.24 | 0.01 | 5.79 | 7.06 | 6.58 | -0.52 | 1.791 | 1.808 | 141.13 | 35.1 |
| 7.8 | 0.15 | -0.93 | -0.88 | 0.16 | 5.89 | 6.63 | 5.98 | -0.45 | 1.679 | 1.836 | 145.14 | 36.3 |
| 7.9 | -0.13 | -1.04 | -1.11 | 0.22 | 5.87 | 5.73 | 5.24 | -0.36 | 1.565 | 1.793 | 143.57 | 36.2 |
| 8.0 | -0.46 | -0.65 | -0.76 | 0.22 | 5.90 | 5.51 | 4.81 | -0.27 | 1.552 | 1.742 | 141.23 | 35.0 |
| 8.1 | -0.97 | -0.86 | -0.83 | 0.18 | 5.77 | 5.56 | 4.95 | -0.23 | 1.518 | 1.786 | 146.66 | 36.2 |
| 8.2 | -1.46 | -1.04 | -1.13 | 0.12 | 5.40 | 5.20 | 4.68 | -0.24 | 1.419 | 1.795 | 149.17 | 37.4 |
| 8.3 | -1.74 | -0.96 | -1.25 | 0.14 | 4.77 | 4.94 | 4.40 | -0.34 | 1.336 | 1.761 | 148.12 | 37.6 |
| 8.4 | -1.68 | -0.88 | -1.38 | 0.28 | 4.20 | 4.96 | 4.04 | -0.36 | 1.280 | 1.718 | 146.29 | 37.4 |
| 8.5 | -1.47 | -1.14 | -1.34 | 0.38 | 3.86 | 5.17 | 3.74 | -0.28 | 1.252 | 1.699 | 146.38 | 37.2 |
| 8.6 | -1.35 | -1.86 | -1.37 | 0.43 | 3.74 | 4.89 | 3.40 | -0.13 | 1.176 | 1.706 | 148.66 | 38.3 |
| 8.7 | -1.38 | -2.06 | -1.20 | 0.34 | 3.56 | 4.07 | 3.10 | -0.02 | 1.084 | 1.649 | 145.43 | 38.4 |
| 8.8 | -1.28 | -1.77 | -1.03 | 0.27 | 3.35 | 3.52 | 2.90 | -0.03 | 1.042 | 1.564 | 139.48 | 36.8 |
| 8.9 | -1.22 | -1.51 | -0.78 | 0.26 | 3.32 | 3.31 | 2.88 | -0.02 | 1.051 | 1.508 | 135.99 | 35.0 |
| 9.0 | -1.40 | -1.27 | -0.89 | 0.22 | 3.25 | 3.18 | 2.99 | 0.00 | 1.041 | 1.507 | 137.50 | 35.3 |
| 9.1 | -1.54 | -1.17 | -1.04 | 0.19 | 2.87 | 3.24 | 2.69 | -0.03 | 0.985 | 1.489 | 137.34 | 36.1 |
| 9.2 | -1.35 | -1.26 | -0.84 | 0.23 | 2.49 | 3.20 | 2.43 | -0.06 | 0.947 | 1.430 | 133.37 | 35.1 |
| 9.3 | -1.14 | -1.35 | -0.69 | 0.29 | 2.40 | 3.05 | 2.45 | 0.01 | 0.943 | 1.395 | 131.52 | 34.0 |
| 9.4 | -1.11 | -1.41 | -0.73 | 0.22 | 2.29 | 2.85 | 2.39 | 0.11 | 0.909 | 1.381 | 131.60 | 34.6 |
| 9.5 | -0.99 | -1.40 | -0.66 | 0.12 | 2.06 | 2.50 | 2.26 | 0.10 | 0.859 | 1.324 | 127.44 | 34.0 |
| 9.6 | -0.76 | -1.10 | -0.64 | 0.09 | 1.98 | 2.28 | 2.19 | 0.02 | 0.858 | 1.254 | 121.98 | 31.7 |
| 9.7 | -0.60 | -0.95 | -0.55 | 0.14 | 1.99 | 2.33 | 2.03 | 0.02 | 0.874 | 1.211 | 119.02 | 29.7 |
| 9.8 | -0.52 | -0.97 | -0.40 | 0.09 | 2.04 | 2.26 | 2.02 | 0.06 | 0.886 | 1.190 | 118.19 | 28.7 |
| 9.9 | -0.50 | -0.85 | -0.39 | 0.04 | 2.04 | 2.08 | 2.07 | -0.02 | 0.885 | 1.167 | 117.06 | 28.0 |
| 10.0 | -0.48 | -0.61 | -0.40 | 0.11 | 2.05 | 2.08 | 2.00 | -0.05 | 0.897 | 1.141 | 115.61 | 26.8 |
| 10.1 | -0.50 | -0.51 | -0.33 | 0.12 | 2.04 | 2.31 | 1.94 | -0.03 | 0.922 | 1.138 | 116.47 | 26.1 |
| 10.2 | -0.54 | -0.77 | -0.29 | 0.13 | 2.01 | 2.49 | 1.99 | -0.04 | 0.920 | 1.175 | 121.47 | 27.3 |
| 10.3 | -0.58 | -1.07 | -0.35 | 0.15 | 1.91 | 2.22 | 2.02 | 0.00 | 0.863 | 1.188 | 124.00 | 29.2 |
| 10.4 | -0.55 | -0.97 | -0.46 | 0.10 | 1.81 | 1.89 | 1.94 | 0.02 | 0.817 | 1.153 | 121.50 | 29.5 |
| 10.5 | -0.54 | -0.81 | -0.47 | 0.08 | 1.76 | 1.82 | 1.82 | -0.04 | 0.804 | 1.119 | 119.08 | 28.6 |
| 10.6 | -0.54 | -0.79 | -0.47 | 0.15 | 1.67 | 1.85 | 1.75 | -0.07 | 0.792 | 1.108 | 119.05 | 28.6 |
| 10.7 | -0.52 | -0.85 | -0.50 | 0.19 | 1.57 | 1.71 | 1.64 | -0.01 | 0.753 | 1.089 | 118.13 | 29.3 |
| 10.8 | -0.44 | -0.74 | -0.50 | 0.17 | 1.48 | 1.58 | 1.54 | 0.01 | 0.732 | 1.047 | 114.63 | 28.5 |
| 10.9 | -0.39 | -0.66 | -0.49 | 0.18 | 1.47 | 1.59 | 1.39 | 0.02 | 0.726 | 1.020 | 112.72 | 27.8 |
| 11.0 | -0.42 | -0.70 | -0.41 | 0.19 | 1.41 | 1.59 | 1.26 | 0.07 | 0.707 | 1.005 | 112.09 | 28.1 |
| 11.1 | -0.41 | -0.77 | -0.34 | 0.15 | 1.28 | 1.50 | 1.17 | 0.11 | 0.674 | 0.979 | 110.19 | 28.4 |
| 11.2 | -0.33 | -0.80 | -0.25 | 0.11 | 1.19 | 1.31 | 1.10 | 0.10 | 0.642 | 0.934 | 106.01 | 28.0 |
| 11.5 | -0.13 | -0.56 | -0.10 | 0.04 | 1.05 | 1.00 | 0.95 | 0.07 | 0.620 | 0.806 | 93.98 | 24.5 |
| 12.0 | 0.14 | -0.14 | 0.29 | 0.04 | 0.86 | 0.67 | 0.71 | 0.02 | 0.651 | 0.572 | 69.54 | 15.6 |
| 12.5 | 0.49 | 0.23 | 0.63 | 0.07 | 0.67 | 0.54 | 0.62 | 0.04 | 0.777 | 0.391 | 49.57 | 6.9 |
| 13.0 | 0.87 | 0.67 | 0.99 | 0.09 | 0.82 | 0.60 | 0.76 | 0.07 | 0.989 | 0.367 | 48.38 | 3.5 |
| 13.5 | 1.00 | 0.84 | 1.16 | -0.01 | 1.04 | 0.72 | 0.88 | 0.05 | 1.079 | 0.409 | 55.91 | 4.0 |
| 14.0 | 1.08 | 1.13 | 1.33 | 0.01 | 0.96 | 0.74 | 1.17 | -0.04 | 1.162 | 0.412 | 58.49 | 4.1 |
| 14.5 | 1.24 | 1.30 | 1.33 | 0.07 | 1.19 | 0.98 | 1.19 | 0.10 | 1.223 | 0.457 | 67.10 | 5.0 |
| 15.0 | 1.31 | 1.45 | 1.42 | 0.03 | 1.49 | 1.34 | 1.51 | 0.05 | 1.304 | 0.555 | 84.41 | 7.2 |
| 15.5 | 1.18 | 1.27 | 1.11 | -0.10 | 1.76 | 1.62 | 1.61 | 0.08 | 1.272 | 0.656 | 103.00 | 9.0 |
| 16.0 | 0.95 | 0.95 | 0.99 | -0.05 | 1.83 | 1.68 | 1.75 | -0.01 | 1.217 | 0.719 | 116.67 | 10.4 |

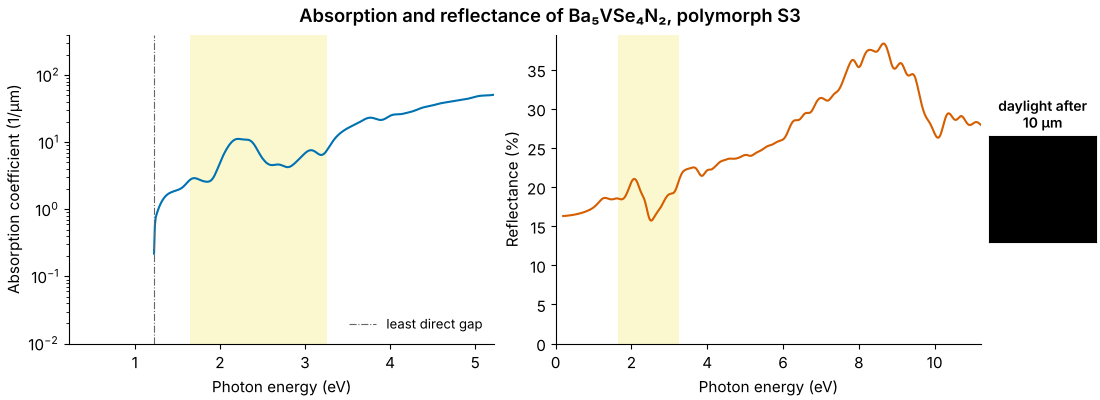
The absorption coefficient of the mean permittivity (left), and the reflectance face on as a mean over polarisations, smoothed by 0.05 eV (middle), moved up by 0.52 eV to HSE06's gap. Yellow marks the visible range. The square is the colour of daylight after 10 µm of the crystal, with no loss to reflection.

Daylight that has passed 10 µm of the crystal has the CIELAB coordinates L* 0, a* 0, b* 0, which is black. With no shift it has L* 0, a* 0, b* 0, which is black. Daylight and the eye are the CIE's standards, D65 and the observer of 1931.

These are the most prominent peaks of the mean ε₂ between bands below 11 eV, after smoothing by 0.1 eV. The shares are those of the transitions within 0.25 eV of each, by the shells on which they start and end.

| Energy (eV) | ε₂ | Largest shares |
| --- | --- | --- |
| 2.22 | 2.22 | V d → V d 45%, V d → N p 15% and V d → Ba d 13% |
| 6.90 | 6.82 | Se p → Ba d 27%, Se p → V d 12% and N p → Ba d 9% |

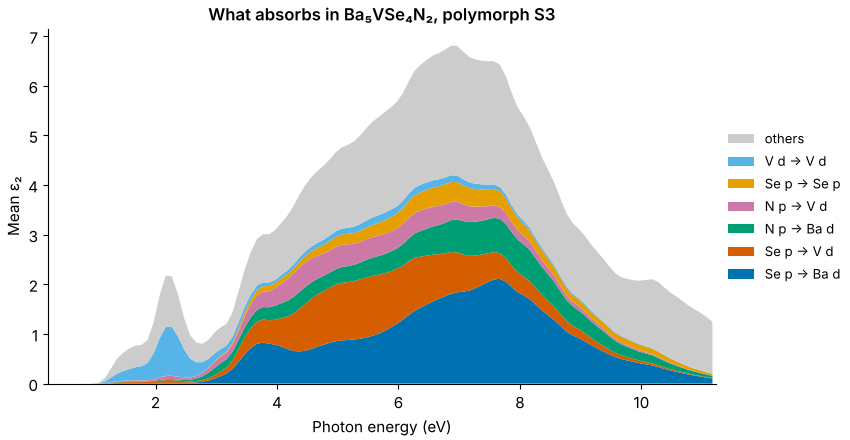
The mean ε₂, moved up by 0.52 eV to HSE06's gap, smoothed by 0.1 eV and split by the shells on which its transitions start and end. The shares are those at the coarser mesh's points, by the states' weights in the atoms' spheres.

#### Energy loss and films

A fast electron loses energy in proportion to −Im(1/ε), which peaks at a plasmon, where ε₁ passes through zero. A peak at which ε₁ stays far from zero comes from transitions between bands, and the main plasmon can lie above the range shown. Local fields, which are left out, move such peaks, and transitions above 30 eV count here only by their static part.

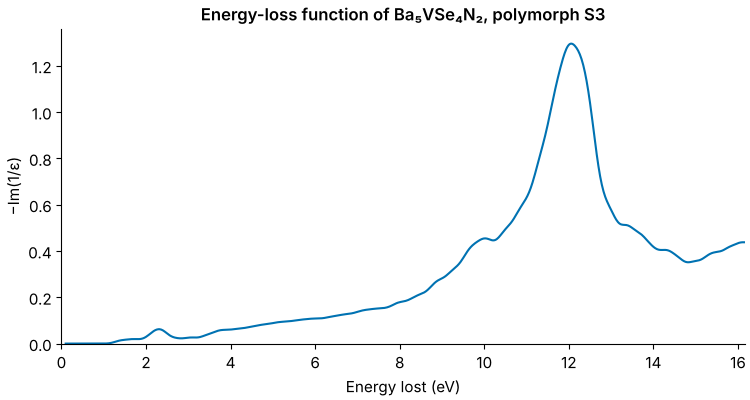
The loss function of the mean permittivity, as fast electrons would see it at small angles, moved up by 0.52 eV to HSE06's gap, smoothed by 0.1 eV.

| Peak (eV) | −Im(1/ε) | ε₁ there | ε₂ there |
| --- | --- | --- | --- |
| 12.06 | 1.30 | 0.15 | 0.73 |

A free-standing film of thickness d passes the share |(1 − r²) e^(iδ) / (1 − r² e^(2iδ))|² of the light, with r = (√ε − 1)/(√ε + 1) and δ = 2π √ε d/λ. The table gives it in %, for the mean permittivity.

| Wavelength (nm) | 50 nm | 200 nm | 1000 nm |
| --- | --- | --- | --- |
| 193 | 0.8 | 0.0 | 0.0 |
| 248 | 6.3 | 0.0 | 0.0 |
| 355 | 29.7 | 2.6 | 0.0 |
| 405 | 38.6 | 13.3 | 0.0 |
| 486 | 44.5 | 29.8 | 0.5 |
| 589 | 31.7 | 11.1 | 0.0 |
| 656 | 43.6 | 31.5 | 4.6 |
| 1064 | 66.9 | 96.0 | 57.0 |
| 1550 | 82.4 | 54.1 | 92.7 |
| 2500 | 92.5 | 55.1 | 90.8 |

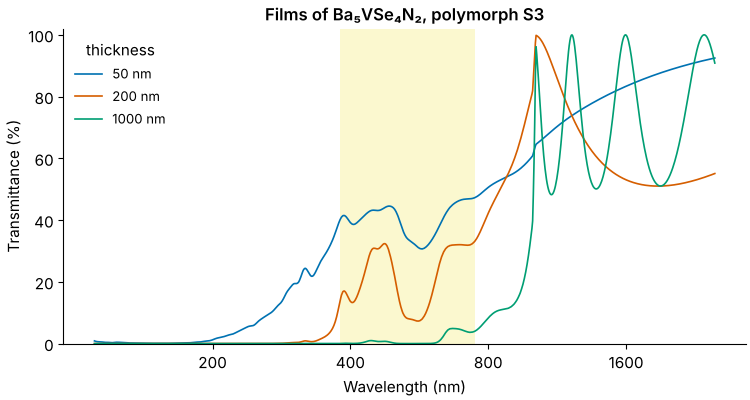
The transmittance of free-standing films of fine grains, with their interference fringes, moved up by 0.52 eV to HSE06's gap. Yellow marks the visible range.

#### Refractive index

Under the gap the principal indices are the roots of the tensor's eigenvalues, and the birefringence is the greatest less the least. The lattice's part, which lowers the index in the infrared, is left out.

| Wavelength (nm) | Least | Middle | Greatest | Mean | Birefringence |
| --- | --- | --- | --- | --- | --- |
| 1550 | 2.289 | 2.426 | 2.470 | 2.395 | 0.181 |
| 2500 | 2.271 | 2.395 | 2.434 | 2.367 | 0.164 |
| 5000 | 2.263 | 2.383 | 2.420 | 2.355 | 0.157 |

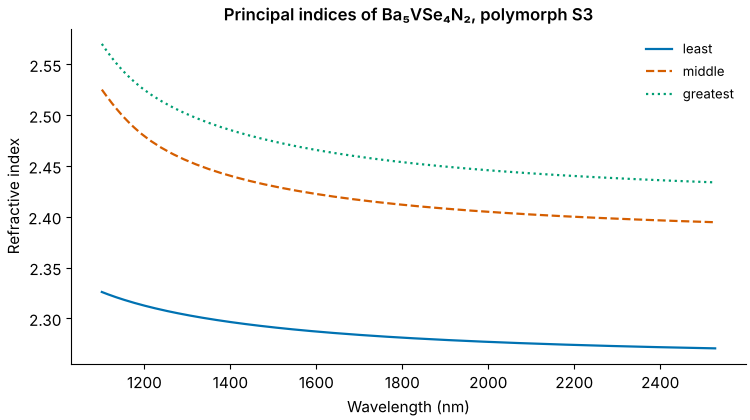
The three principal refractive indices where the crystal doesn't absorb by direct transitions, moved up by 0.52 eV to HSE06's gap. The lattice's part is left out.

Up to 0.92 eV the mean permittivity fits Sellmeier's form n² = 4.5954 + 0.9406 λ²/(λ² − 0.43212), with λ in µm, and misses by 3.6e-04 as a root mean square. From it come the group index, n − λ dn/dλ, and the dispersion of the group velocity, λ³/(2πc²) d²n/dλ². The lattice's part, which turns the dispersion negative in the infrared, is left out.

| Wavelength (nm) | Index | Group index | Dispersion (fs²/mm) |
| --- | --- | --- | --- |
| 1550 | 2.396 | 2.501 | 1104 |
| 2500 | 2.368 | 2.399 | 461 |

#### As a solar absorber

A film of thickness d with a mirror behind it absorbs the share 1 − exp(−2αd) of each energy in the standard spectrum AM1.5G (ASTM G173, 1000 W/m²), which gives its short-circuit current J. Its dark current is taken as the emission of a perfect absorber with its gap of 1.0204 eV, without spin–orbit coupling, at 300 K: J₀ = 2πq (kT)³ (x² + 2x + 2) exp(−x)/(h³c²) = 3.23e-12 mA/cm², with q the electron's charge and x the gap over kT. So a weak edge lowers the current, and isn't allowed to raise the open-circuit voltage, V = kT ln(J/J₀ + 1)/q. The efficiency is the greatest power on the diode's curve, J × V × the fill factor, over the sunlight's. All the sunlight above the gap would give 47.1 mA/cm² and 31.7%, which is Shockley and Queisser's limit. Defects, reflection and transport are left out.

| Thickness (nm) | J (mA/cm²) | Share of the light above the gap (%) | V (V) | Fill factor | Efficiency (%) |
| --- | --- | --- | --- | --- | --- |
| 50 | 12.50 | 27 | 0.749 | 0.853 | 8.0 |
| 100 | 19.55 | 42 | 0.761 | 0.855 | 12.7 |
| 200 | 27.16 | 58 | 0.769 | 0.856 | 17.9 |
| 500 | 35.01 | 74 | 0.776 | 0.857 | 23.3 |
| 1000 | 37.74 | 80 | 0.778 | 0.857 | 25.2 |
| 2000 | 38.53 | 82 | 0.778 | 0.858 | 25.7 |
| 5000 | 38.71 | 82 | 0.778 | 0.858 | 25.8 |

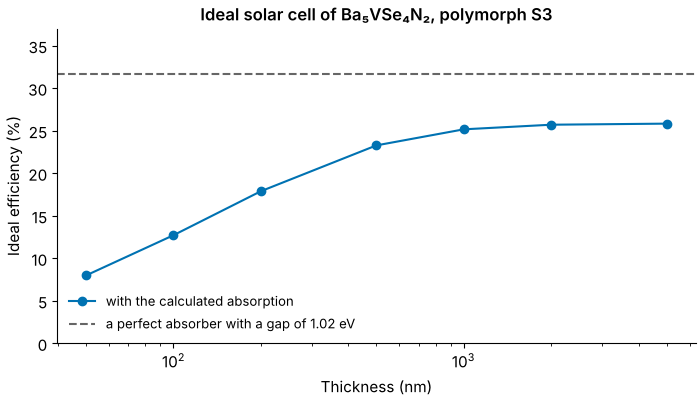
An ideal solar cell's efficiency against the film's thickness, with two passes of the light and a perfect absorber's dark current.

#### Error bars

Each value was found again from the coarser mesh's spectrum, and with the gap raised by its own error bar. Its error bar is the root of the sum of the two changes' squares. That covers the sampling of the Brillouin zone alone. The last column has each value with r²SCAN+rVV10+U's own gap, and so shows how much it hangs on the functional. Neither covers excitons, local fields or the lattice's motion.

|  | Finer mesh | Coarser mesh | Gap raised by its error bar | ± | With no shift |
| --- | --- | --- | --- | --- | --- |
| Mean electronic permittivity after the shift | 5.535 | 5.552 | 5.197 | 0.339 | 6.104 |
| Least principal permittivity | 5.110 | 5.140 | 4.831 | 0.280 | 5.552 |
| Greatest principal permittivity | 5.836 | 5.845 | 5.446 | 0.390 | 6.508 |
| Mean index at 1550 nm | 2.3949 | 2.3960 | 2.3053 | 0.0896 | – |
| Birefringence at 1550 nm without local fields | 0.1807 | 0.1755 | 0.1483 | 0.0328 | – |
| Energy at which absorption first reaches 1 per µm (eV) | 1.276 | 1.435 | 1.656 | 0.413 | 0.858 |
| Absorption 0.5 eV above the least direct gap (1/µm) | 2.88 | 4.02 | 3.61 | 1.36 | 1.97 |
| Absorption 1 eV above the least direct gap (1/µm) | 11.19 | 10.27 | 13.42 | 2.41 | 8.42 |
| Ideal solar efficiency of a 500 nm film (%) | 23.28 | 22.04 | 23.55 | 1.27 | 11.24 |
| Ideal solar efficiency of a 2 µm film (%) | 25.71 | 24.84 | 25.38 | 0.93 | 13.15 |
| Solar limit of a perfect absorber with the same gap (%) | 31.66 | 31.66 | 32.98 | 1.32 | 14.94 |
| Reflectance at 589 nm (%) | 21.17 | 19.93 | 17.99 | 3.41 | 17.02 |

The error bar of HSE06's gaps is the 0.4127 eV between its two meshes, and covers the mesh alone.

#### Limits

The least gap is 0.21 eV under the least direct one, and absorption between the two, which needs a phonon, a turned spin or both, is left out.

HSE06's own direct gap is as low as 1.19 eV at its few points, so the single shift's 1.23 eV is too high.

The shift rests on HSE06. Another hybrid can give another gap, which the error bars don't cover.

Local fields differ between the axes, so they can change the birefringence by far more than its error bar here. A self-consistent response to a field includes them, and this spectrum doesn't.

Gaussians at a few k-points give the absorption just above the edge as separate bumps, and what they spill under the least direct gap is cut from ε₂ but kept in ε₁. So the onset and any thin film's efficiency are rough.

Transitions within an open shell (d–d or f–f), which are weak but can set a crystal's colour, aren't described by independent electrons. Nor are the multiplets and the pull of a hole left in such a shell, so an edge that starts on one is rough.



Further known sources of error: the limited number of empty bands.

## Carrier masses of Ba5VSe4N2 (S3)

The bands are VASP's, in r²SCAN, with a Hubbard U where the polymorph has one.

The values are those of state S3, which stands for the polymorph.

### The bands

The cell, in Å, is the one relaxed in r²SCAN+rVV10, with 24 atoms. Tensors below are in its Cartesian frame, directions in square brackets are the nearest short multiples of its vectors, within 8°, and k-points are fractions of its reciprocal vectors.

```
    0.0000     6.4209     0.0000
   -0.9498     0.0000     6.5920
   16.8614    -3.2104     0.0201
```

The density was found in r²SCAN+U without spin–orbit coupling, in VASP, with plane waves to 500 eV on a 4×4×4 mesh. rVV10, which serves the forces, is left out. U − J is 1.8 eV on V d, as fixed by matching HSE06's moment in this compound. The moments were started parallel, as in the lowest of the calculated orders, and the cell ended with 2.0 μB. That state is kept at every temperature. That parts the two spins' edges by over 1.2 eV for holes and 9 meV for electrons. Once heat disorders the moments both spins would count alike, which can double a band's effective density of states and add up to (k/e) ln 2 to the size of its Seebeck coefficient.

VASP printed these iterations, with the energy, its change and the residuals:

```
       N       E                     dE             d eps       ncg     rms          rms(c)
DAV:   1     0.269470320457E+04    0.26947E+04   -0.70396E+04 12200   0.149E+03
DAV:   2     0.123042220479E+03   -0.25717E+04   -0.25101E+04 21488   0.860E+02
DAV:   3    -0.491547482081E+03   -0.61459E+03   -0.57856E+03 22640   0.430E+02
DAV:   4    -0.581550068177E+03   -0.90003E+02   -0.88136E+02 23016   0.187E+02
DAV:   5    -0.588339678722E+03   -0.67896E+01   -0.66873E+01 22672   0.636E+01
DAV:   6    -0.589051379973E+03   -0.71170E+00   -0.69915E+00 22424   0.147E+01    0.384E+01
DAV:   7    -0.505645859192E+03    0.83406E+02   -0.72164E+01 20400   0.491E+01    0.182E+01
DAV:   8    -0.504220125933E+03    0.14257E+01   -0.27285E+01 21328   0.227E+01    0.153E+01
DAV:   9    -0.503824834952E+03    0.39529E+00   -0.52276E+00 21464   0.207E+01    0.108E+01
DAV:  10    -0.503513734102E+03    0.31110E+00   -0.66301E+00 20184   0.898E+00    0.430E+00
DAV:  11    -0.503680464675E+03   -0.16673E+00   -0.15007E+00 20656   0.854E+00    0.330E+00
DAV:  12    -0.503629466018E+03    0.50999E-01   -0.53121E-01 21696   0.463E+00    0.127E+00
DAV:  13    -0.503635589210E+03   -0.61232E-02   -0.88891E-02 20264   0.159E+00    0.769E-01
DAV:  14    -0.503633096385E+03    0.24928E-02   -0.44917E-02 20760   0.114E+00    0.451E-01
DAV:  15    -0.503632976346E+03    0.12004E-03   -0.13441E-02 19920   0.589E-01    0.266E-01
DAV:  16    -0.503632950027E+03    0.26319E-04   -0.14486E-02 22296   0.673E-01    0.205E-01
DAV:  17    -0.503632331314E+03    0.61871E-03   -0.25762E-03 18552   0.295E-01    0.194E-01
DAV:  18    -0.503631943378E+03    0.38794E-03   -0.22766E-03 18464   0.246E-01    0.105E-01
DAV:  19    -0.503631608282E+03    0.33510E-03   -0.13276E-03 19424   0.247E-01    0.525E-02
DAV:  20    -0.503631641383E+03   -0.33101E-04   -0.81088E-04 18280   0.123E-01    0.361E-02
DAV:  21    -0.503631634942E+03    0.64416E-05   -0.67329E-05  9928   0.715E-02    0.287E-02
DAV:  22    -0.503631612538E+03    0.22404E-04   -0.56046E-05  9496   0.826E-02    0.203E-02
DAV:  23    -0.503631608709E+03    0.38288E-05   -0.41378E-05  9248   0.865E-02
   1 F= -.50363161E+03 E0= -.50363161E+03  d E =-.950160E-22  mag=     2.0000
```

Transport needs the bands' slopes within a few kT of each edge, which a uniform mesh smooths over where a valley is narrow. So the levels were found on an 8×6×8 mesh. No band bends sharply enough near an edge to need a finer spacing there. The mesh has 114 distinct k-points. 2 valence and 16 conduction levels come within 1.2 eV of the edges, and BoltzTraP2 fitted each by a Fourier series that reaches 247 Å in real space. The density, the levels and the fit took 7790 s on 16 CPUs (AMD EPYC).

These are the levels in eV that VASP returned at those k-points, beginning with the nearest to either edge. V1 is the highest valence level and C1 the lowest conduction level.

| k | V2 | V1 | C1 | C2 | C3 |
| --- | --- | --- | --- | --- | --- |
| (0, 0, 0) | 4.5122 | 4.5142 | 5.2248 | 5.2544 | 5.3251 |
| (0.375, 0, 0.25) | 4.5784 | 4.7047 | 5.6501 | 5.6953 | 6.1078 |
| (0.375, 0, 0.125) | 4.5806 | 4.7008 | 5.6600 | 5.6981 | 6.0321 |
| (0, 0, 0.5) | 4.5355 | 4.5368 | 5.2337 | 5.3468 | 5.3500 |
| (0.375, 0, 0) | 4.5837 | 4.6951 | 5.6748 | 5.7017 | 5.9691 |
| (0, 0, 0.375) | 4.5322 | 4.5335 | 5.2395 | 5.3321 | 5.3432 |
| (0.375, 0.167, 0.125) | 4.5773 | 4.6945 | 5.7944 | 5.8522 | 6.1999 |
| (0.375, 0.167, 0.25) | 4.5771 | 4.6938 | 5.8066 | 5.8791 | 6.2341 |
| (0.375, 0.167, 0) | 4.5783 | 4.6930 | 5.8004 | 5.8438 | 6.1429 |
| (0, 0, 0.125) | 4.5158 | 4.5175 | 5.2421 | 5.2546 | 5.3279 |
| (0.375, 0.167, 0.375) | 4.5778 | 4.6913 | 5.8361 | 5.9191 | 6.1341 |
| (0.375, 0, −0.25) | 4.5860 | 4.6911 | 5.6859 | 5.7039 | 5.9337 |
| (0.375, 0.167, −0.125) | 4.5795 | 4.6901 | 5.8243 | 5.8563 | 6.0805 |
| (0.375, 0.167, 0.5) | 4.5791 | 4.6885 | 5.8781 | 5.9534 | 6.0372 |
| (0.375, 0.167, −0.25) | 4.5802 | 4.6876 | 5.8650 | 5.8903 | 6.0198 |
| (0.375, 0.167, −0.375) | 4.5800 | 4.6869 | 5.9050 | 5.9370 | 5.9821 |
| (0, 0, 0.25) | 4.5242 | 4.5255 | 5.2502 | 5.2866 | 5.3351 |
| (0.25, 0, 0.375) | 4.5244 | 4.6776 | 5.4311 | 5.5264 | 5.8535 |
| (0.25, 0, 0.25) | 4.5248 | 4.6747 | 5.4387 | 5.5227 | 5.8295 |
| (0.25, 0, 0.125) | 4.5257 | 4.6677 | 5.4580 | 5.5143 | 5.7798 |
| (0.375, 0.333, −0.125) | 4.5731 | 4.6627 | 6.1102 | 6.2227 | 6.3333 |
| (0.5, 0, 0.25) | 4.6515 | 4.6625 | 5.8188 | 5.8525 | 6.1242 |
| (0.375, 0.333, 0) | 4.5731 | 4.6623 | 6.1051 | 6.2203 | 6.3237 |
| (0.5, 0.167, 0.125) | 4.6564 | 4.6615 | 5.9847 | 6.0393 | 6.1953 |
| (0.375, 0.333, −0.25) | 4.5730 | 4.6611 | 6.1233 | 6.2412 | 6.3468 |
| (0.5, 0, 0.125) | 4.6530 | 4.6610 | 5.8194 | 5.8532 | 6.1174 |
| (0.5, 0.167, 0.25) | 4.6570 | 4.6610 | 5.9854 | 6.0397 | 6.1827 |
| (0.5, 0.167, 0) | 4.6572 | 4.6608 | 5.9862 | 6.0394 | 6.1803 |
| (0.25, 0, 0) | 4.5267 | 4.6605 | 5.4785 | 5.5071 | 5.7369 |
| (0.375, 0.333, 0.125) | 4.5729 | 4.6602 | 6.1103 | 6.2336 | 6.3211 |
| (0.5, 0.167, 0.375) | 4.6582 | 4.6598 | 5.9869 | 6.0398 | 6.1722 |
| (0.375, 0.333, −0.375) | 4.5728 | 4.6585 | 6.1384 | 6.2707 | 6.3509 |
| (0.5, 0, 0) | 4.6556 | 4.6584 | 5.8201 | 5.8538 | 6.1097 |
| (0.375, 0.333, 0.25) | 4.5727 | 4.6577 | 6.1239 | 6.2590 | 6.3233 |
| (0.25, 0, −0.125) | 4.5272 | 4.6574 | 5.4875 | 5.5047 | 5.7202 |
| (0.375, 0.333, 0.5) | 4.5726 | 4.6564 | 6.1458 | 6.2933 | 6.3390 |
| (0.5, 0.333, 0.25) | 4.6522 | 4.6564 | 6.2443 | 6.2718 | 6.4388 |
| (0.5, 0.333, 0.375) | 4.6523 | 4.6563 | 6.2447 | 6.2716 | 6.4383 |
| (0.375, 0.333, 0.375) | 4.5726 | 4.6561 | 6.1392 | 6.2861 | 6.3284 |
| (0.5, 0.333, 0.125) | 4.6532 | 4.6553 | 6.2412 | 6.2753 | 6.4371 |
| (0.5, 0.333, 0) | 4.6534 | 4.6552 | 6.2416 | 6.2753 | 6.4366 |
| (0.5, 0.5, 0.25) | 4.6472 | 4.6520 | 6.3087 | 6.3095 | 6.5718 |
| (0.5, 0.5, 0.125) | 4.6479 | 4.6513 | 6.3089 | 6.3097 | 6.5684 |
| (0.5, 0.5, 0) | 4.6493 | 4.6499 | 6.3090 | 6.3097 | 6.5662 |
| (0.25, 0.167, 0.125) | 4.5028 | 4.6496 | 5.5742 | 5.6527 | 5.9454 |
| (0.25, 0.167, 0.25) | 4.5031 | 4.6496 | 5.5808 | 5.6837 | 5.9897 |
| (0.125, 0, 0.375) | 4.5209 | 4.5906 | 5.2848 | 5.4266 | 5.5038 |
| (0.25, 0.167, 0.375) | 4.5034 | 4.6466 | 5.6086 | 5.7320 | 5.9530 |
| (0.25, 0.167, 0) | 4.5026 | 4.6464 | 5.5884 | 5.6461 | 5.8827 |
| (0.25, 0.167, 0.5) | 4.5034 | 4.6423 | 5.6566 | 5.7781 | 5.8613 |
| (0.25, 0.167, −0.125) | 4.5027 | 4.6419 | 5.6235 | 5.6677 | 5.8413 |
| (0.25, 0.167, −0.375) | 4.5032 | 4.6390 | 5.7142 | 5.7732 | 5.7747 |
| (0.375, 0.5, −0.25) | 4.5736 | 4.6390 | 6.2856 | 6.3074 | 6.3842 |
| (0.25, 0.167, −0.25) | 4.5029 | 4.6388 | 5.6790 | 5.7171 | 5.8029 |
| (0.125, 0, 0.25) | 4.5179 | 4.5847 | 5.2975 | 5.4037 | 5.4756 |
| (0.375, 0.5, 0) | 4.5739 | 4.6363 | 6.2867 | 6.3124 | 6.3842 |
| (0.375, 0.5, 0.125) | 4.5744 | 4.6326 | 6.2886 | 6.3188 | 6.3846 |
| (0.375, 0.5, 0.25) | 4.5747 | 4.6301 | 6.2904 | 6.3229 | 6.3850 |
| (0.125, 0, 0.125) | 4.5138 | 4.5759 | 5.3130 | 5.3763 | 5.4247 |
| (0.125, 0, 0) | 4.5110 | 4.5693 | 5.3210 | 5.3654 | 5.3840 |
| (0, 0.167, 0.25) | 4.4797 | 4.4939 | 5.3214 | 5.4216 | 5.5129 |
| (0, 0.167, 0) | 4.4698 | 4.4835 | 5.3241 | 5.3499 | 5.4739 |
| (0, 0.167, 0.125) | 4.4754 | 4.4877 | 5.3244 | 5.3535 | 5.4900 |
| (0, 0.167, −0.125) | 4.4664 | 4.4837 | 5.3368 | 5.3996 | 5.4852 |
| (0, 0.167, 0.375) | 4.4803 | 4.4982 | 5.3404 | 5.5169 | 5.5574 |
| (0.25, 0.333, 0) | 4.4650 | 4.5835 | 5.8897 | 5.9995 | 6.1210 |
| (0.25, 0.333, −0.125) | 4.4643 | 4.5823 | 5.9007 | 5.9962 | 6.1182 |
| (0.25, 0.333, 0.125) | 4.4649 | 4.5813 | 5.8928 | 6.0192 | 6.1462 |
| (0.25, 0.333, −0.25) | 4.4633 | 4.5785 | 5.9220 | 6.0093 | 6.1188 |
| (0.25, 0.333, 0.25) | 4.4642 | 4.5773 | 5.9079 | 6.0501 | 6.1909 |
| (0.25, 0.333, −0.375) | 4.4626 | 4.5744 | 5.9416 | 6.0356 | 6.1364 |
| (0.25, 0.333, 0.375) | 4.4631 | 4.5736 | 5.9289 | 6.0777 | 6.1804 |
| (0.25, 0.333, 0.5) | 4.4625 | 4.5725 | 5.9443 | 6.0687 | 6.1554 |
| (0, 0.167, 0.5) | 4.4770 | 4.4984 | 5.3825 | 5.5740 | 5.5779 |
| (0.125, 0.167, 0.25) | 4.4795 | 4.5497 | 5.3996 | 5.5368 | 5.6286 |
| (0.125, 0.167, 0.375) | 4.4810 | 4.5479 | 5.4259 | 5.5988 | 5.7008 |
| (0.125, 0.167, 0.125) | 4.4763 | 4.5475 | 5.3957 | 5.4879 | 5.5701 |
| (0, 0.167, −0.25) | 4.4674 | 4.4881 | 5.3903 | 5.4668 | 5.5169 |
| (0.125, 0.167, 0.5) | 4.4800 | 4.5431 | 5.4753 | 5.6372 | 5.6737 |
| (0.125, 0.167, 0) | 4.4734 | 4.5423 | 5.4135 | 5.4589 | 5.5482 |
| (0.25, 0.5, −0.125) | 4.4506 | 4.5391 | 6.0630 | 6.1919 | 6.2724 |
| (0.125, 0.167, −0.375) | 4.4771 | 4.5380 | 5.5444 | 5.5537 | 5.6021 |
| (0.125, 0.167, −0.125) | 4.4724 | 4.5372 | 5.4538 | 5.4578 | 5.5657 |
| (0.25, 0.5, 0) | 4.4504 | 4.5371 | 6.0693 | 6.1918 | 6.2737 |
| (0.125, 0.167, −0.25) | 4.4740 | 4.5355 | 5.4894 | 5.5166 | 5.6207 |
| (0.25, 0.5, 0.125) | 4.4499 | 4.5322 | 6.0852 | 6.1919 | 6.2764 |
| (0.25, 0.5, 0.25) | 4.4493 | 4.5275 | 6.1017 | 6.1927 | 6.2685 |
| (0.25, 0.5, 0.375) | 4.4491 | 4.5255 | 6.1087 | 6.1931 | 6.2610 |
| (0, 0.167, −0.375) | 4.4718 | 4.4942 | 5.4456 | 5.4784 | 5.5523 |
| (0.125, 0.333, 0) | 4.3910 | 4.4571 | 5.6619 | 5.7079 | 5.7799 |
| (0.125, 0.333, 0.125) | 4.3923 | 4.4571 | 5.6623 | 5.7632 | 5.8114 |
| (0.125, 0.333, 0.25) | 4.3917 | 4.4540 | 5.6734 | 5.8468 | 5.8761 |
| (0.125, 0.333, −0.125) | 4.3889 | 4.4539 | 5.6742 | 5.6869 | 5.7814 |
| (0.125, 0.333, 0.375) | 4.3898 | 4.4497 | 5.6901 | 5.9101 | 5.9530 |
| (0.125, 0.333, −0.25) | 4.3870 | 4.4494 | 5.6936 | 5.7008 | 5.8163 |
| (0.125, 0.333, 0.5) | 4.3876 | 4.4466 | 5.7045 | 5.8239 | 5.9764 |
| (0.125, 0.333, −0.375) | 4.3864 | 4.4465 | 5.7067 | 5.7478 | 5.8852 |
| (0.125, 0.5, 0) | 4.3437 | 4.3987 | 5.8017 | 5.9836 | 5.9889 |
| (0.125, 0.5, 0.125) | 4.3425 | 4.3948 | 5.8108 | 5.9826 | 6.0135 |
| (0.125, 0.5, 0.25) | 4.3409 | 4.3894 | 5.8223 | 5.9833 | 6.0647 |
| (0, 0.333, 0.25) | 4.3747 | 4.3888 | 5.5749 | 5.6912 | 5.7115 |
| (0, 0.333, 0.375) | 4.3703 | 4.3881 | 5.5858 | 5.8002 | 5.8088 |
| (0, 0.333, 0.125) | 4.3764 | 4.3873 | 5.5709 | 5.6088 | 5.6555 |
| (0, 0.333, 0.5) | 4.3660 | 4.3856 | 5.5985 | 5.7690 | 5.8768 |
| (0.125, 0.5, 0.375) | 4.3398 | 4.3856 | 5.8294 | 5.9848 | 6.0586 |
| (0, 0.333, 0) | 4.3744 | 4.3845 | 5.5654 | 5.5756 | 5.6384 |
| (0, 0.333, −0.375) | 4.3641 | 4.3828 | 5.6049 | 5.6685 | 5.8071 |
| (0, 0.333, −0.125) | 4.3698 | 4.3820 | 5.5621 | 5.5872 | 5.6606 |
| (0, 0.333, −0.25) | 4.3656 | 4.3813 | 5.5977 | 5.5999 | 5.7193 |
| (0, 0.5, 0) | 4.3044 | 4.3243 | 5.7123 | 5.8188 | 5.8528 |
| (0, 0.5, 0.125) | 4.3036 | 4.3223 | 5.7133 | 5.8377 | 5.8559 |
| (0, 0.5, 0.25) | 4.3014 | 4.3176 | 5.7157 | 5.8638 | 5.8928 |
| (0, 0.5, 0.375) | 4.2993 | 4.3130 | 5.7183 | 5.8725 | 5.9780 |
| (0, 0.5, 0.5) | 4.2984 | 4.3112 | 5.7193 | 5.8762 | 6.0068 |

BoltzTraP2 returned 4.7093 eV for the valence band's top and 5.2248 eV for the conduction band's bottom. Their difference is a gap of 0.515 eV, against 0.303 eV in the run that relaxed the cell, which had rVV10 and other settings, and no Hubbard term. The gap is left as it is, with no hybrid's correction.

A series can swing between its points, so 40 further k-points beside the edges were calculated and kept out of the fit:

| k | V1 calculated | V1 fitted | C1 calculated | C1 fitted |
| --- | --- | --- | --- | --- |
| (0.009, −0.005, −0.004) | 4.5141 | 4.5145 | 5.2256 | 5.2260 |
| (0.006, 0.026, −0.021) | 4.5135 | 4.5139 | 5.2284 | 5.2294 |
| (−0.024, 0.016, 0.059) | 4.5154 | 4.5171 | 5.2340 | 5.2363 |
| (−0.044, 0.068, 0.016) | 4.5152 | 4.5182 | 5.2618 | 5.2685 |
| (0.009, −0.005, 0.121) | 4.5174 | 4.5178 | 5.2430 | 5.2434 |
| (0.006, 0.026, 0.104) | 4.5163 | 4.5168 | 5.2422 | 5.2423 |
| (−0.024, 0.016, 0.184) | 4.5220 | 4.5229 | 5.2490 | 5.2489 |
| (−0.044, 0.068, 0.141) | 4.5208 | 4.5224 | 5.2590 | 5.2590 |
| (0.009, −0.005, 0.247) | 4.5255 | 4.5258 | 5.2535 | 5.2534 |
| (0.006, 0.026, 0.229) | 4.5241 | 4.5246 | 5.2401 | 5.2401 |
| (−0.024, 0.016, 0.309) | 4.5308 | 4.5315 | 5.2410 | 5.2408 |
| (−0.044, 0.068, 0.266) | 4.5289 | 4.5302 | 5.2482 | 5.2474 |
| (0.009, −0.005, 0.371) | 4.5334 | 4.5338 | 5.2418 | 5.2418 |
| (0.006, 0.026, 0.354) | 4.5322 | 4.5326 | 5.2341 | 5.2338 |
| (−0.024, 0.016, 0.434) | 4.5367 | 4.5379 | 5.2354 | 5.2352 |
| (−0.044, 0.068, 0.391) | 4.5346 | 4.5368 | 5.2500 | 5.2494 |
| (0.009, −0.005, 0.496) | 4.5367 | 4.5371 | 5.2341 | 5.2341 |
| (0.006, 0.026, 0.479) | 4.5359 | 4.5362 | 5.2369 | 5.2370 |
| (−0.024, 0.016, −0.441) | 4.5366 | 4.5383 | 5.2407 | 5.2409 |
| (−0.044, 0.068, −0.484) | 4.5350 | 4.5385 | 5.2683 | 5.2694 |
| (0.384, −0.005, −0.004) | 4.6943 | 4.6928 | 5.6910 | 5.6924 |
| (0.381, 0.026, −0.021) | 4.6948 | 4.6935 | 5.6858 | 5.6854 |
| (0.351, 0.016, 0.059) | 4.6980 | 4.7009 | 5.6249 | 5.6214 |
| (0.331, 0.068, 0.016) | 4.6939 | 4.6976 | 5.6112 | 5.6053 |
| (0.384, −0.005, 0.121) | 4.6998 | 4.6982 | 5.6770 | 5.6782 |
| (0.381, 0.026, 0.104) | 4.7002 | 4.6988 | 5.6721 | 5.6714 |
| (0.351, 0.016, 0.184) | 4.7035 | 4.7066 | 5.6106 | 5.6074 |
| (0.331, 0.068, 0.141) | 4.6992 | 4.7030 | 5.5960 | 5.5897 |
| (0.384, −0.005, 0.247) | 4.7037 | 4.7021 | 5.6669 | 5.6681 |
| (0.381, 0.026, 0.229) | 4.7039 | 4.7025 | 5.6647 | 5.6649 |
| (0.351, 0.016, 0.309) | 4.7058 | 4.7089 | 5.6059 | 5.6037 |
| (0.331, 0.068, 0.266) | 4.7016 | 4.7056 | 5.5934 | 5.5895 |
| (0.384, 0.162, 0.121) | 4.6951 | 4.6935 | 5.8025 | 5.8043 |
| (0.381, 0.193, 0.104) | 4.6910 | 4.6900 | 5.8517 | 5.8536 |
| (0.351, 0.183, 0.184) | 4.6892 | 4.6924 | 5.7827 | 5.7791 |
| (0.331, 0.235, 0.141) | 4.6716 | 4.6757 | 5.8443 | 5.8397 |
| (0.384, 0.162, 0.247) | 4.6946 | 4.6930 | 5.8141 | 5.8155 |
| (0.381, 0.193, 0.229) | 4.6902 | 4.6891 | 5.8642 | 5.8648 |
| (0.351, 0.183, 0.309) | 4.6873 | 4.6905 | 5.8046 | 5.8016 |
| (0.331, 0.235, 0.266) | 4.6693 | 4.6735 | 5.8632 | 5.8579 |

Over all the bands, weighted by how near each level is to its edge, the root mean square miss is 3.0 meV. The series overshoots the calculated edges by 5 meV at most.

### Valleys and band edges

A valley is a minimum of a band's distance from the gap. Minima with a barrier of under 15 meV between them count as one valley, which is placed at a point of symmetry if it holds one, and its depth is that of its lowest point. These lie within 0.3 eV of their edge. Copies are those that symmetry makes, less any that are joined in that way, and more copies or bands hold more carriers at the same energy. Each band here holds one electron to a cell, since the two spins are counted apart.

| Carriers | k | Depth (eV) | Copies | Bands |
| --- | --- | --- | --- | --- |
| holes | (0.35, 0, 0.317) | 0.000 | 2 | 1 |
| holes | (0.5, 0, 0) | 0.051 | 1 | 1 |
| holes | (0, 0, 0.5) | 0.174 | 1 | 1 |
| electrons | (0, 0, 0) | 0.000 | 1 | 1 |
| electrons | (0, 0, 0.5) | 0.009 | 1 | 1 |
| electrons | (0, 0, 0) | 0.100 | 1 | 2 |
| electrons | (0, 0, 0) | 0.163 | 1 | 1 |
| electrons | (0, 0, 0) | 0.242 | 1 | 1 |

The highest valence band is 0.39 eV wide among the calculated points, and the lowest conduction band 1.35 eV.

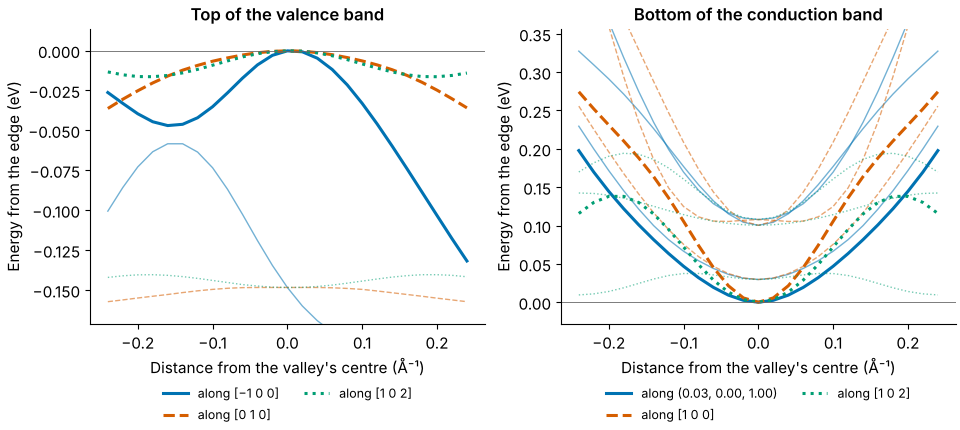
The interpolated bands of Ba5VSe4N2 (S3) near each edge, in r²SCAN+U, along the three principal axes of that side's conductivity. Thick lines are the band at the edge, and thin ones any of the next three that come into view. The two panels have their own scales.

The band at the holes' edge, in eV from that edge, through k = (0.35, 0, 0.317):

| Distance (Å⁻¹) | Along [−1 0 0] | Along [0 1 0] | Along [1 0 2] |
| --- | --- | --- | --- |
| −0.24 | −0.0263 | −0.0363 | −0.0134 |
| −0.22 | −0.0331 | −0.0305 | −0.0152 |
| −0.20 | −0.0396 | −0.0252 | −0.0163 |
| −0.18 | −0.0446 | −0.0203 | −0.0164 |
| −0.16 | −0.0470 | −0.0160 | −0.0156 |
| −0.14 | −0.0462 | −0.0123 | −0.0140 |
| −0.12 | −0.0421 | −0.0093 | −0.0118 |
| −0.10 | −0.0352 | −0.0067 | −0.0092 |
| −0.08 | −0.0265 | −0.0046 | −0.0065 |
| −0.06 | −0.0173 | −0.0028 | −0.0040 |
| −0.04 | −0.0090 | −0.0014 | −0.0020 |
| −0.02 | −0.0030 | −0.0005 | −0.0007 |
| 0.00 | −0.0002 | −0.0002 | −0.0002 |
| 0.02 | −0.0008 | −0.0004 | −0.0004 |
| 0.04 | −0.0048 | −0.0013 | −0.0015 |
| 0.06 | −0.0119 | −0.0026 | −0.0033 |
| 0.08 | −0.0215 | −0.0044 | −0.0057 |
| 0.10 | −0.0331 | −0.0065 | −0.0084 |
| 0.12 | −0.0460 | −0.0090 | −0.0110 |
| 0.14 | −0.0598 | −0.0120 | −0.0134 |
| 0.16 | −0.0741 | −0.0156 | −0.0152 |
| 0.18 | −0.0887 | −0.0199 | −0.0163 |
| 0.20 | −0.1033 | −0.0248 | −0.0164 |
| 0.22 | −0.1178 | −0.0302 | −0.0156 |
| 0.24 | −0.1318 | −0.0359 | −0.0141 |

Its rise is its mean move away from the gap at ±0.04 Å⁻¹, and a parabola has m/mₑ = 3.81 eV Å² × k² over that rise. These masses are the fitted series' at this one point, and the next section's average over all the warm carriers. A rise that is smaller than the fit's miss of 3.0 meV gives only a rough one.

| Along | Rise (meV) | Mass (mₑ) |
| --- | --- | --- |
| [−1 0 0] | 6.70 | 0.91 |
| [0 1 0] | 1.15 | 5.3 |
| [1 0 2] | 1.55 | 3.9 |

The band at the electrons' edge, in eV from that edge, through k = (0, 0, 0):

| Distance (Å⁻¹) | Along (0.03, 0.00, 1.00) | Along [1 0 0] | Along [1 0 2] |
| --- | --- | --- | --- |
| −0.24 | 0.1977 | 0.2744 | 0.1157 |
| −0.22 | 0.1697 | 0.2521 | 0.1301 |
| −0.20 | 0.1446 | 0.2311 | 0.1380 |
| −0.18 | 0.1219 | 0.2102 | 0.1380 |
| −0.16 | 0.1010 | 0.1882 | 0.1301 |
| −0.14 | 0.0816 | 0.1638 | 0.1151 |
| −0.12 | 0.0635 | 0.1361 | 0.0949 |
| −0.10 | 0.0469 | 0.1055 | 0.0720 |
| −0.08 | 0.0320 | 0.0741 | 0.0491 |
| −0.06 | 0.0193 | 0.0451 | 0.0288 |
| −0.04 | 0.0092 | 0.0214 | 0.0131 |
| −0.02 | 0.0025 | 0.0056 | 0.0034 |
| 0.00 | 0.0000 | 0.0000 | 0.0000 |
| 0.02 | 0.0025 | 0.0056 | 0.0034 |
| 0.04 | 0.0092 | 0.0214 | 0.0131 |
| 0.06 | 0.0193 | 0.0451 | 0.0288 |
| 0.08 | 0.0320 | 0.0741 | 0.0491 |
| 0.10 | 0.0469 | 0.1055 | 0.0720 |
| 0.12 | 0.0635 | 0.1361 | 0.0949 |
| 0.14 | 0.0816 | 0.1638 | 0.1151 |
| 0.16 | 0.1010 | 0.1882 | 0.1301 |
| 0.18 | 0.1219 | 0.2102 | 0.1380 |
| 0.20 | 0.1446 | 0.2311 | 0.1380 |
| 0.22 | 0.1697 | 0.2521 | 0.1301 |
| 0.24 | 0.1977 | 0.2744 | 0.1157 |

Its rises and masses are found in the same way.

| Along | Rise (meV) | Mass (mₑ) |
| --- | --- | --- |
| (0.03, 0.00, 1.00) | 9.20 | 0.66 |
| [1 0 0] | 21.40 | 0.28 |
| [1 0 2] | 13.10 | 0.47 |

### Effective masses

The mass that counts for conduction averages over every valley and band that the carriers occupy. With one time τ between collisions, σ = ne²τ/m, so the calculated σ/τ and n give the tensor 1/m without any knowledge of τ.

For holes at 300 K, BoltzTraP2 returned these densities and conductivities, with σ/τ in 10¹⁶ S/(m s):

| Fermi level into the band (eV) | Holes per cm³ | xx | xy | xz | yy | yz | zz |
| --- | --- | --- | --- | --- | --- | --- | --- |
| −0.250 | 1.13×10¹⁶ | 0.0006 | 0.0000 | −0.0002 | 0.0214 | 0.0000 | 0.0028 |
| −0.230 | 2.44×10¹⁶ | 0.0013 | 0.0000 | −0.0004 | 0.0463 | 0.0000 | 0.0062 |
| −0.210 | 5.29×10¹⁶ | 0.0028 | 0.0000 | −0.0009 | 0.1004 | 0.0000 | 0.0134 |
| −0.190 | 1.15×10¹⁷ | 0.0061 | 0.0000 | −0.0019 | 0.2176 | 0.0000 | 0.0290 |
| −0.170 | 2.48×10¹⁷ | 0.0131 | 0.0000 | −0.0042 | 0.4715 | 0.0000 | 0.0628 |
| −0.150 | 5.38×10¹⁷ | 0.0284 | 0.0000 | −0.0090 | 1.0214 | 0.0000 | 0.1361 |
| −0.130 | 1.17×10¹⁸ | 0.0614 | 0.0000 | −0.0195 | 2.2109 | 0.0000 | 0.2945 |
| −0.110 | 2.52×10¹⁸ | 0.1322 | 0.0000 | −0.0423 | 4.7775 | 0.0000 | 0.6362 |
| −0.090 | 5.43×10¹⁸ | 0.2826 | −0.0001 | −0.0918 | 10.2870 | 0.0000 | 1.3686 |
| −0.070 | 1.16×10¹⁹ | 0.5950 | −0.0002 | −0.1987 | 21.9845 | −0.0001 | 2.9196 |
| −0.050 | 2.46×10¹⁹ | 1.2142 | −0.0004 | −0.4292 | 46.2662 | −0.0002 | 6.1200 |
| −0.030 | 5.08×10¹⁹ | 2.3351 | −0.0009 | −0.9172 | 94.5179 | −0.0002 | 12.3976 |

Between those rows, the 1.0×10¹⁷ holes per cm³ of a net doping of 10¹⁷ have this σ/τ, in the same unit:

```
    0.005286    -0.000002    -0.001675
   -0.000002     0.189967    -0.000001
   -0.001675    -0.000001     0.025313
```

Dividing by ne²/mₑ = 0.2820, also in that unit, gives 1/m in 1/mₑ:

```
    0.01874    -0.00001    -0.00594
   -0.00001     0.67363     0.00000
   -0.00594     0.00000     0.08976
```

Its principal masses are 1.5 along [1 0 0], 11 along [0 1 0] and over 30 along [1 0 2]. The conductivity mass of grains side by side is their harmonic mean, 3.84 mₑ. The Fermi level lies 0.194 eV from the edge, inside the gap, where one parabolic band of free electrons would hold 1.41×10¹⁶ per cm³. The density-of-states mass is therefore (1.00×10¹⁷/1.41×10¹⁶)^(2/3) = 3.70 mₑ.

With four different tenths of the k-points left out of the fit, though never the two at the edges, the conductivity mass is 3.838, 3.846, 3.835 and 3.849. Its largest change, 0.014 mₑ, is taken as the error from the sampling.

For electrons at 300 K, BoltzTraP2 returned these densities and conductivities, with σ/τ in 10¹⁶ S/(m s):

| Fermi level into the band (eV) | Electrons per cm³ | xx | xy | xz | yy | yz | zz |
| --- | --- | --- | --- | --- | --- | --- | --- |
| −0.185 | 1.46×10¹⁶ | 0.0316 | 0.0000 | 0.0012 | 0.0583 | 0.0000 | 0.0651 |
| −0.165 | 3.16×10¹⁶ | 0.0685 | 0.0000 | 0.0026 | 0.1264 | 0.0000 | 0.1411 |
| −0.145 | 6.84×10¹⁶ | 0.1484 | 0.0000 | 0.0055 | 0.2738 | 0.0000 | 0.3056 |
| −0.125 | 1.48×10¹⁷ | 0.3212 | 0.0000 | 0.0119 | 0.5928 | 0.0001 | 0.6615 |
| −0.105 | 3.20×10¹⁷ | 0.6942 | 0.0001 | 0.0253 | 1.2813 | 0.0002 | 1.4297 |
| −0.085 | 6.90×10¹⁷ | 1.4952 | 0.0002 | 0.0531 | 2.7602 | 0.0004 | 3.0798 |
| −0.065 | 1.48×10¹⁸ | 3.1978 | 0.0005 | 0.1070 | 5.9049 | 0.0008 | 6.5879 |
| −0.045 | 3.12×10¹⁸ | 6.7407 | 0.0010 | 0.1969 | 12.4542 | 0.0016 | 13.8906 |
| −0.025 | 6.42×10¹⁸ | 13.8190 | 0.0021 | 0.2876 | 25.5588 | 0.0031 | 28.4831 |
| −0.005 | 1.26×10¹⁹ | 27.0016 | 0.0041 | 0.1536 | 50.0296 | 0.0052 | 55.6300 |
| +0.015 | 2.31×10¹⁹ | 49.1638 | 0.0064 | −0.8781 | 91.3325 | 0.0067 | 101.0590 |
| +0.035 | 3.90×10¹⁹ | 82.2129 | 0.0074 | −3.9808 | 153.2710 | 0.0061 | 168.2080 |
| +0.055 | 6.06×10¹⁹ | 126.3860 | 0.0044 | −10.3679 | 236.8170 | 0.0062 | 257.2560 |
| +0.075 | 8.78×10¹⁹ | 181.0080 | −0.0060 | −20.9521 | 341.9770 | 0.0149 | 367.9450 |

Between those rows, the 1.0×10¹⁷ electrons per cm³ of a net doping of 10¹⁷ have this σ/τ, in the same unit:

```
    0.2170     0.0000     0.0080
    0.0000     0.4005     0.0001
    0.0080     0.0001     0.4469
```

Dividing by ne²/mₑ = 0.2820, also in that unit, gives 1/m in 1/mₑ:

```
    0.770     0.000     0.029
    0.000     1.420     0.000
    0.029     0.000     1.585
```

Its principal masses are 0.63 along (0.03, 0.00, 1.00), 0.70 along [1 0 0] and 1.3 along [1 0 2]. The conductivity mass of grains side by side is their harmonic mean, 0.795 mₑ. The Fermi level lies 0.136 eV from the edge, inside the gap, where one parabolic band of free electrons would hold 1.32×10¹⁷ per cm³. The density-of-states mass is therefore (1.00×10¹⁷/1.32×10¹⁷)^(2/3) = 0.832 mₑ.

With four different tenths of the k-points left out of the fit, though never the two at the edges, the conductivity mass is 0.8006, 0.7985, 0.7926 and 0.7950. Its largest change, 0.0059 mₑ, is taken as the error from the sampling. BoltzTraP2's four fits and sums, for both carriers, took 27 s on 4 CPUs (AMD EPYC).

Hotter carriers reach further from the edge, where a band is no longer a parabola and other valleys begin:

| Carriers | T (K) | Lightest | Middle | Heaviest | Conductivity mass | Density-of-states mass |
| --- | --- | --- | --- | --- | --- | --- |
| holes | 300 | 1.48 | 11.1 | over 30 | 3.84 | 3.70 |
| holes | 600 | 1.78 | 14.4 | over 30 | 4.69 | 3.30 |
| holes | 900 | 2.15 | 15.8 | over 30 | 5.62 | 2.92 |
| electrons | 300 | 0.631 | 0.704 | 1.30 | 0.795 | 0.832 |
| electrons | 600 | 0.667 | 0.718 | 1.45 | 0.838 | 0.899 |
| electrons | 900 | 0.695 | 0.721 | 1.68 | 0.876 | 0.964 |

### The undoped crystal

A band holds carriers as N = 2(m kT/2πħ²)^(3/2) levels at its edge would, with m the density-of-states mass above. Heat then excites nᵢ = √(N_c N_v) exp(−E_g/2kT) of each kind. The gap is 0.515 eV, as these bands have it, and is kept at its value for atoms at rest.

| T (K) | N_c (per cm³) | N_v (per cm³) | E_g/2kT | nᵢ (per cm³) | Fermi level above the valence top (eV) |
| --- | --- | --- | --- | --- | --- |
| 300 | 1.90×10¹⁹ | 1.78×10²⁰ | 9.97 | 2.73×10¹⁵ | 0.287 |
| 600 | 6.05×10¹⁹ | 4.26×10²⁰ | 4.98 | 1.10×10¹⁸ | 0.308 |
| 900 | 1.23×10²⁰ | 6.51×10²⁰ | 3.32 | 1.02×10¹⁹ | 0.322 |

### The Hall effect

With one kind of carrier alone, a Hall measurement gives n/r in place of the carriers' density n. With one time between collisions, the factor r is 1 for a single parabolic band, and departs from it where bands are warped or where light and heavy carriers conduct together. The sums were taken on a mesh of 81×75×33. For each carrier, S is the sum of v²(−∂f/∂E) along an axis, in 1/mₑ, and A is that of the slopes times the band's curvature in the plane of two axes, in 1/mₑ². For a field along axis 3, r₃ = A₁₂/(S₁S₂), and likewise for the others. None is given where the carriers would have to move along an axis with a mass over 3, since they would hop. A time that changes with energy would raise r. The fit and these sums took 20 s on 16 CPUs (AMD EPYC).

For electrons, axes 1, 2 and 3 lie along (0.03, 0.00, 1.00), [1 0 0] and [1 0 2].

| T (K) | Per cm³ | S₁ | S₂ | S₃ | A₂₃ | A₁₃ | A₁₂ | r₁ | r₂ | r₃ |
| --- | --- | --- | --- | --- | --- | --- | --- | --- | --- | --- |
| 300 | 10¹⁷ | 1.586 | 1.420 | 0.7683 | 1.510 | 0.5535 | 2.062 | 1.38 | 0.45 | 0.92 |
| 300 | 10¹⁹ | 1.569 | 1.409 | 0.7617 | 1.464 | 0.5192 | 2.029 | 1.36 | 0.43 | 0.92 |
| 300 | 10²⁰ | 1.474 | 1.381 | 0.7353 | 1.255 | 0.3583 | 1.928 | 1.24 | 0.33 | 0.95 |
| 600 | 10¹⁷ | 1.484 | 1.392 | 0.7023 | 1.233 | 0.3718 | 1.968 | 1.26 | 0.36 | 0.95 |
| 600 | 10¹⁹ | 1.479 | 1.391 | 0.6989 | 1.219 | 0.3628 | 1.964 | 1.25 | 0.36 | 0.95 |
| 600 | 10²⁰ | 1.446 | 1.386 | 0.6690 | 1.120 | 0.3046 | 1.947 | 1.21 | 0.32 | 0.97 |
| 900 | 10¹⁷ | 1.417 | 1.387 | 0.6233 | 1.047 | 0.3075 | 1.916 | 1.21 | 0.36 | 0.97 |
| 900 | 10¹⁹ | 1.415 | 1.387 | 0.6205 | 1.039 | 0.3044 | 1.914 | 1.21 | 0.35 | 0.98 |
| 900 | 10²⁰ | 1.394 | 1.386 | 0.5958 | 0.9804 | 0.2825 | 1.899 | 1.19 | 0.35 | 0.98 |

### Limits

A mass's error bar is its largest change when a tenth of the k-points is left out of the fit. That covers the sampling alone, and not the functional or the model. Two of the holes' bands meet within 0.1 eV of the edge. The series rounds such a crossing, which can move the mass by more than its error bar. Spin–orbit coupling is left out of S3, though heavy elements make up much of a band edge in the run that relaxed the cell, so that side's mass is uncertain. Any open shell's filling is the one in which the run settled, and wasn't compared with others. No Boltzmann mobility is given. Moments that heat has disordered would scatter the carriers and change their bands, which this calculation leaves out. Whether the crystal can be doped is a question for its defects.
